# Simulated properties of Be6Si2SeCl24, polymorph S12

The nominal charges in Be6Si2SeCl24 are Be +2, Si +4, Se +4 and Cl -1. A structure search gave the polymorphs and their orderings their names. “The learned potential” is the interatomic potential of that search. Our DFT code, like VASP, is a plane-wave DFT code. These logs supplement a report on the compound, whose other calculations supply the inputs that aren't derived here.

S12, an ordered state, as relaxed in r²SCAN+rVV10 with no U, in fractional coordinates:
P1; a 6.158, b 11.802, c 12.204, α 72.0, β 79.1, γ 80.7
Be 0.192 0.939 0.063
Be 0.705 0.435 0.558
Be 0.527 0.609 0.400
Be 0.041 0.102 0.891
Be 0.880 0.266 0.720
Be 0.353 0.776 0.235
Si 0.517 0.129 0.372
Si 0.883 0.770 0.723
Se 0.129 0.501 0.002
Cl 0.915 0.949 0.993
Cl 0.744 0.463 0.384
Cl 0.981 0.342 0.114
Cl 0.318 0.092 0.961
Cl 0.914 0.627 0.107
Cl 0.560 0.131 0.203
Cl 0.420 0.483 0.084
Cl 0.133 0.924 0.236
Cl 0.241 0.619 0.336
Cl 0.098 0.117 0.717
Cl 0.382 0.981 0.476
Cl 0.629 0.770 0.305
Cl 0.312 0.276 0.393
Cl 0.943 0.779 0.553
Cl 0.818 0.131 0.415
Cl 0.490 0.581 0.574
Cl 0.599 0.274 0.652
Cl 0.409 0.792 0.061
Cl 0.746 0.617 0.816
Cl 0.994 0.423 0.620
Cl 0.672 0.913 0.747
Cl 0.316 0.409 0.861
Cl 0.173 0.767 0.780
Cl 0.825 0.250 0.893
Be has 4 Cl at 2.02–2.04 Å; Si has 4 Cl at 2.02–2.03 Å; Se has 4 Cl at 2.16–2.34 Å.
By those neighbours, the Be polyhedra share edges with one another and form chains; no two Si share an anion; no two Se share an anion. All the bonds between cations and anions together form isolated groups and chains.

A calculation below may use another cell or other axes, or relax the structure again.

## Charges and bonding of Be6Si2SeCl24 in polymorph S12

It is one ordered structure, in space group P1.

Bader's analysis divides space at the surfaces across which the electron density has no gradient, so that each nucleus has a basin. The basins were found in the density of all electrons, rebuilt from the projector-augmented waves, with the weights of Yu and Trinkle in critic2. The smooth valence density was then added up in them, since a grid can't resolve the cusps at the nuclei.

The cell has 33 atoms, and these vectors in Å, which fix the axes x, y and z and all fractional coordinates: a₁ = (6.1585, 0.0066, 0.0049); a₂ = (1.8924, 11.6488, -0.0247); a₃ = (2.3022, 3.4607, 11.4742). The density is that of r²SCAN+rVV10 in VASP at 600 eV, on a 3×2×2 mesh of k-points, and is tabulated on a grid of 90×180×180 points.

```
       N       E                     dE             d eps       ncg     rms          rms(c)
DAV:   1    -0.242227506650E+03   -0.24223E+03   -0.58799E+00  2296   0.910E+00    0.476E+00
DAV:   2    -0.242195878865E+03    0.31628E-01   -0.27996E-01  2408   0.158E+00    0.301E+00
DAV:   3    -0.242188318067E+03    0.75608E-02   -0.82454E-02  2368   0.896E-01    0.555E-01
DAV:   4    -0.242188265069E+03    0.52997E-04   -0.18074E-02  2456   0.434E-01    0.269E-01
DAV:   5    -0.242187901826E+03    0.36324E-03   -0.31605E-03  2432   0.151E-01    0.169E-01
DAV:   6    -0.242187626924E+03    0.27490E-03   -0.29429E-04  2536   0.641E-02    0.817E-02
DAV:   7    -0.242187404543E+03    0.22238E-03   -0.25405E-04  2656   0.790E-02    0.380E-02
DAV:   8    -0.242187384233E+03    0.20310E-04   -0.31773E-04  2480   0.498E-02    0.289E-02
DAV:   9    -0.242187371983E+03    0.12250E-04   -0.67402E-05  2696   0.291E-02    0.196E-02
DAV:  10    -0.242187362477E+03    0.95063E-05   -0.12863E-05  1776   0.186E-02
   1 F= -.24218736E+03 E0= -.24218736E+03  d E =-.499373E-23
```

This is critic2's table, with the atoms in order of atomic number. Volumes are in bohr³, each of 0.14818 Å³. The last column has the valence electrons in each basin, and the columns cp, ncp and mult, which label the sites, aren't used. Nor are Pop and Lap, the sums of the whole density and its Laplacian, which the cusps spoil.

```
* Integrated atomic properties
# Integrable properties 1 to 4
# Id   cp   ncp   Name  Z   mult     Volume            Pop             Lap          electrons
  1    1    1      Be   4   --   1.24481893E+01  2.28780441E+00  3.40866122E-02  2.98939810E-01
  2    2    2      Be   4   --   1.25390165E+01  2.28504833E+00 -1.45884105E-01  2.98568034E-01
  3    3    3      Be   4   --   1.25704464E+01  2.28626670E+00 -8.72259421E-02  2.98405333E-01
  4    4    4      Be   4   --   1.24713240E+01  2.28612877E+00 -1.42137770E-01  2.98789928E-01
  5    5    5      Be   4   --   1.25251858E+01  2.28773574E+00 -4.35946548E-02  2.98102512E-01
  6    6    6      Be   4   --   1.25738922E+01  2.28738083E+00 -8.72106142E-02  2.97747584E-01
  7    7    7      Si   14  --   3.17885743E+01  1.09560858E+01  1.33828310E+00  1.09747444E+00
  8    8    8      Si   14  --   3.18827873E+01  1.08654179E+01  7.13760468E-01  1.09844920E+00
  9    9    9      Cl   17  --   2.17222826E+02  1.76484355E+01  1.69907068E-01  7.85286538E+00
  10   10   10     Cl   17  --   2.14611459E+02  1.77872300E+01  4.28952986E-02  7.85106277E+00
  11   11   11     Cl   17  --   2.18450196E+02  1.67625645E+01  9.46859002E-02  7.23769269E+00
  12   12   12     Cl   17  --   2.20912264E+02  1.75366098E+01  2.11918072E-01  7.85196520E+00
  13   13   13     Cl   17  --   2.08328580E+02  1.73729834E+01  6.28756101E-01  7.43060902E+00
  14   14   14     Cl   17  --   2.38503834E+02  1.71925130E+01 -1.54632562E+00  7.72415972E+00
  15   15   15     Cl   17  --   2.08127763E+02  1.83528421E+01  1.18386835E+00  7.23363607E+00
  16   16   16     Cl   17  --   2.24495298E+02  1.76688875E+01  2.27072878E-01  7.85107848E+00
  17   17   17     Cl   17  --   2.15857405E+02  1.73343104E+01 -1.68452863E-01  7.85158180E+00
  18   18   18     Cl   17  --   2.26110119E+02  1.88849023E+01 -8.89482325E-02  7.85126106E+00
  19   19   19     Cl   17  --   2.33630829E+02  1.72338105E+01 -5.39813098E-01  7.72398711E+00
  20   20   20     Cl   17  --   2.16710426E+02  1.75272762E+01  2.12623180E-01  7.85023470E+00
  21   21   21     Cl   17  --   2.31245642E+02  1.75107004E+01  1.10112016E-01  7.72287531E+00
  22   22   22     Cl   17  --   2.32394841E+02  1.75218952E+01 -7.90648806E-01  7.71889787E+00
  23   23   23     Cl   17  --   2.35089718E+02  1.72528988E+01  6.39621859E-02  7.72709169E+00
  24   24   24     Cl   17  --   2.17985553E+02  1.79138203E+01 -3.91921534E-01  7.85163112E+00
  25   25   25     Cl   17  --   2.17526138E+02  1.75738698E+01 -5.59203811E-02  7.85036788E+00
  26   26   26     Cl   17  --   2.10883422E+02  1.77122639E+01 -9.83687325E-01  7.85194670E+00
  27   27   27     Cl   17  --   2.19088853E+02  1.95166152E+01 -2.80840091E-01  7.71944052E+00
  28   28   28     Cl   17  --   2.16575813E+02  1.75176432E+01 -2.78362135E-01  7.85185039E+00
  29   29   29     Cl   17  --   2.34949819E+02  1.71614632E+01  1.54436110E-01  7.71716131E+00
  30   30   30     Cl   17  --   2.11213992E+02  1.70760205E+01  5.88751871E-01  7.42468217E+00
  31   31   31     Cl   17  --   2.26804506E+02  1.73379616E+01 -1.91409070E-01  7.72223215E+00
  32   32   32     Cl   17  --   2.10382680E+02  1.79893909E+01  4.32423204E-01  7.85159458E+00
  33   33   33     Se   34  --   1.10851613E+02  3.12959978E+01 -3.85160181E-01  4.69361752E+00
------------------------------------------------------------------------------------------------
  Sum                            5.55675300E+03  4.90224774E+02 -1.63495328E-11  1.94000000E+02
```

critic2 took 13.0 s, reading the grids included, with 16 threads (AMD EPYC).

The basins hold 194.000 of the cell's 194 valence electrons, and fill 823.43 of its 823.43 Å³. An atom's charge is the valence count that the calculation gives it, less the electrons N in its basin. Its radius is that of a sphere of the basin's volume.

| Site | Atoms | Fractional position | Valence | N | Charge (e) | Volume (Å³) | Radius (Å) |
| --- | --- | --- | --- | --- | --- | --- | --- |
| Be1 | 1 | 0.192 0.939 0.063 | 2 | 0.299 | +1.701 | 1.84 | 0.76 |
| Be2 | 1 | 0.705 0.435 0.558 | 2 | 0.299 | +1.701 | 1.86 | 0.76 |
| Be3 | 1 | 0.527 0.609 0.400 | 2 | 0.298 | +1.702 | 1.86 | 0.76 |
| Be4 | 1 | 0.041 0.102 0.891 | 2 | 0.299 | +1.701 | 1.85 | 0.76 |
| Be5 | 1 | 0.880 0.266 0.720 | 2 | 0.298 | +1.702 | 1.86 | 0.76 |
| Be6 | 1 | 0.353 0.776 0.235 | 2 | 0.298 | +1.702 | 1.86 | 0.76 |
| Si1 | 1 | 0.517 0.129 0.372 | 4 | 1.097 | +2.902 | 4.71 | 1.04 |
| Si2 | 1 | 0.883 0.770 0.723 | 4 | 1.098 | +2.902 | 4.72 | 1.04 |
| Se | 1 | 0.129 0.501 0.002 | 6 | 4.694 | +1.306 | 16.43 | 1.58 |
| Cl1 | 1 | 0.915 0.949 0.993 | 7 | 7.853 | -0.853 | 32.19 | 1.97 |
| Cl2 | 1 | 0.744 0.463 0.384 | 7 | 7.851 | -0.851 | 31.80 | 1.97 |
| Cl3 | 1 | 0.981 0.342 0.114 | 7 | 7.238 | -0.238 | 32.37 | 1.98 |
| Cl4 | 1 | 0.318 0.092 0.961 | 7 | 7.852 | -0.852 | 32.74 | 1.98 |
| Cl5 | 1 | 0.914 0.627 0.107 | 7 | 7.431 | -0.431 | 30.87 | 1.95 |
| Cl6 | 1 | 0.560 0.131 0.203 | 7 | 7.724 | -0.724 | 35.34 | 2.04 |
| Cl7 | 1 | 0.420 0.483 0.084 | 7 | 7.234 | -0.234 | 30.84 | 1.95 |
| Cl8 | 1 | 0.133 0.924 0.236 | 7 | 7.851 | -0.851 | 33.27 | 2.00 |
| Cl9 | 1 | 0.241 0.619 0.336 | 7 | 7.852 | -0.852 | 31.99 | 1.97 |
| Cl10 | 1 | 0.098 0.117 0.717 | 7 | 7.851 | -0.851 | 33.51 | 2.00 |
| Cl11 | 1 | 0.382 0.981 0.476 | 7 | 7.724 | -0.724 | 34.62 | 2.02 |
| Cl12 | 1 | 0.629 0.770 0.305 | 7 | 7.850 | -0.850 | 32.11 | 1.97 |
| Cl13 | 1 | 0.312 0.276 0.393 | 7 | 7.723 | -0.723 | 34.27 | 2.01 |
| Cl14 | 1 | 0.943 0.779 0.553 | 7 | 7.719 | -0.719 | 34.44 | 2.02 |
| Cl15 | 1 | 0.818 0.131 0.415 | 7 | 7.727 | -0.727 | 34.84 | 2.03 |
| Cl16 | 1 | 0.490 0.581 0.574 | 7 | 7.852 | -0.852 | 32.30 | 1.98 |
| Cl17 | 1 | 0.599 0.274 0.652 | 7 | 7.850 | -0.850 | 32.23 | 1.97 |
| Cl18 | 1 | 0.409 0.792 0.061 | 7 | 7.852 | -0.852 | 31.25 | 1.95 |
| Cl19 | 1 | 0.746 0.617 0.816 | 7 | 7.719 | -0.719 | 32.47 | 1.98 |
| Cl20 | 1 | 0.994 0.423 0.620 | 7 | 7.852 | -0.852 | 32.09 | 1.97 |
| Cl21 | 1 | 0.672 0.913 0.747 | 7 | 7.717 | -0.717 | 34.82 | 2.03 |
| Cl22 | 1 | 0.316 0.409 0.861 | 7 | 7.425 | -0.425 | 31.30 | 1.95 |
| Cl23 | 1 | 0.173 0.767 0.780 | 7 | 7.722 | -0.722 | 33.61 | 2.00 |
| Cl24 | 1 | 0.825 0.250 0.893 | 7 | 7.852 | -0.852 | 31.18 | 1.95 |

For an error bar the charges were found again in r²SCAN with lighter settings: 500 eV, a 2×1×1 mesh, a grid of 80×144×144 points and no rVV10.

```
* Integrated atomic properties
# Integrable properties 1 to 4
# Id   cp   ncp   Name  Z   mult     Volume            Pop             Lap          electrons
  1    1    1      Be   4   --   1.26008836E+01  2.29373588E+00 -2.36324095E-01  3.03106835E-01
  2    2    2      Be   4   --   1.26839314E+01  2.28707060E+00 -1.02765057E-01  3.02618786E-01
  3    3    3      Be   4   --   1.27096478E+01  2.28811130E+00 -1.57076534E-01  3.02435245E-01
  4    4    4      Be   4   --   1.26186473E+01  2.29277334E+00 -9.64751889E-02  3.02844938E-01
  5    5    5      Be   4   --   1.26705341E+01  2.28867383E+00 -4.37129070E-02  3.02057170E-01
  6    6    6      Be   4   --   1.27140478E+01  2.29198685E+00 -1.65866786E-01  3.01727607E-01
  7    7    7      Si   14  --   3.22323321E+01  1.05788472E+01 -3.59145766E-01  1.11017514E+00
  8    8    8      Si   14  --   3.22865084E+01  1.12094568E+01  5.05981497E-01  1.11098511E+00
  9    9    9      Cl   17  --   2.17270847E+02  1.82043336E+01 -2.13256657E-01  7.85182873E+00
  10   10   10     Cl   17  --   2.14280145E+02  1.71886501E+01  5.73665208E-02  7.84848508E+00
  11   11   11     Cl   17  --   2.18459484E+02  1.64618374E+01  2.57616931E-01  7.23731173E+00
  12   12   12     Cl   17  --   2.20972982E+02  1.71602217E+01  1.95399509E-01  7.85104835E+00
  13   13   13     Cl   17  --   2.08312838E+02  1.68600306E+01 -1.65614158E-01  7.43078492E+00
  14   14   14     Cl   17  --   2.37923543E+02  1.82450808E+01 -8.35263957E-01  7.71956400E+00
  15   15   15     Cl   17  --   2.08480996E+02  1.66643348E+01  5.64405262E-01  7.23422839E+00
  16   16   16     Cl   17  --   2.24318664E+02  1.83329774E+01  9.72265623E-01  7.84880048E+00
  17   17   17     Cl   17  --   2.16021792E+02  1.73304505E+01 -1.68807571E-01  7.85103677E+00
  18   18   18     Cl   17  --   2.25754730E+02  1.87706075E+01  1.07089693E-01  7.84873927E+00
  19   19   19     Cl   17  --   2.33306033E+02  1.70168918E+01 -4.09250413E-01  7.71990377E+00
  20   20   20     Cl   17  --   2.16798362E+02  1.84048635E+01  2.04993819E-01  7.84934771E+00
  21   21   21     Cl   17  --   2.31135293E+02  1.72553164E+01 -1.01997290E-01  7.71969357E+00
  22   22   22     Cl   17  --   2.31901744E+02  1.71761050E+01 -6.11018105E-01  7.71387537E+00
  23   23   23     Cl   17  --   2.35598371E+02  1.76223021E+01  1.95756860E-01  7.72570943E+00
  24   24   24     Cl   17  --   2.17760711E+02  1.73778926E+01  2.38158738E-01  7.84901248E+00
  25   25   25     Cl   17  --   2.17602755E+02  1.77130575E+01  4.37309608E-01  7.84955441E+00
  26   26   26     Cl   17  --   2.10708847E+02  1.83363211E+01 -2.91150265E-01  7.84933541E+00
  27   27   27     Cl   17  --   2.18892796E+02  1.71343238E+01  3.62665451E-01  7.71546309E+00
  28   28   28     Cl   17  --   2.16786403E+02  1.73901831E+01  2.30012052E-02  7.85124603E+00
  29   29   29     Cl   17  --   2.34832722E+02  1.69984346E+01 -4.92558087E-02  7.71368497E+00
  30   30   30     Cl   17  --   2.11088015E+02  1.85860225E+01 -4.69262387E-01  7.42420073E+00
  31   31   31     Cl   17  --   2.27130728E+02  1.71767101E+01 -2.39597147E-01  7.72028949E+00
  32   32   32     Cl   17  --   2.10256619E+02  1.76869418E+01 -1.08736922E-01  7.84904999E+00
  33   33   33     Se   34  --   1.10641053E+02  3.11139264E+01  7.02566300E-01  4.69185336E+00
------------------------------------------------------------------------------------------------
  Sum                            5.55675300E+03  4.87738473E+02 -2.95674596E-12  1.93999998E+02
```

critic2 took 7.1 s, reading the grids included, with 16 threads (Intel(R) Xeon(R) Processor @ 2.80GHz).

Then they were found with those settings in the hybrid HSE06.

```
       N       E                     dE             d eps       ncg     rms          rms(c)
DAV:   1    -0.144500546903E+03   -0.14450E+03   -0.28184E+00   416   0.828E+00    0.338E+00
DAV:   2    -0.144523598425E+03   -0.23052E-01   -0.16023E-01   456   0.135E+00    0.334E+00
DAV:   3    -0.144517429436E+03    0.61690E-02   -0.10809E-02   480   0.361E-01    0.262E+00
DAV:   4    -0.144514681637E+03    0.27478E-02   -0.56516E-03   432   0.204E-01    0.201E+00
DAV:   5    -0.144513627773E+03    0.10539E-02   -0.20264E-03   392   0.124E-01    0.153E+00
DAV:   6    -0.144513123280E+03    0.50449E-03   -0.70133E-04   256   0.798E-02    0.115E+00
DAV:   7    -0.144512889607E+03    0.23367E-03   -0.43768E-04   256   0.643E-02    0.870E-01
DAV:   8    -0.144512784204E+03    0.10540E-03   -0.21711E-04   256   0.534E-02    0.656E-01
DAV:   9    -0.144512737074E+03    0.47130E-04   -0.14747E-04   256   0.419E-02    0.494E-01
DAV:  10    -0.144512716402E+03    0.20672E-04   -0.81809E-05   248   0.352E-02    0.371E-01
DAV:  11    -0.144512707450E+03    0.89513E-05   -0.55320E-05   224   0.279E-02    0.279E-01
DAV:  12    -0.144512703483E+03    0.39669E-05   -0.32476E-05   208   0.231E-02    0.209E-01
DAV:  13    -0.144512701473E+03    0.20103E-05   -0.21689E-05   208   0.186E-02    0.156E-01
DAV:  14    -0.144512700140E+03    0.13336E-05   -0.13402E-05   208   0.152E-02
   1 F= -.14451270E+03 E0= -.14451270E+03  d E =-.626794E-14
```

```
* Integrated atomic properties
# Integrable properties 1 to 4
# Id   cp   ncp   Name  Z   mult     Volume            Pop             Lap          electrons
  1    1    1      Be   4   --   1.30387128E+01  2.31006679E+00 -2.44907953E-01  3.18992016E-01
  2    2    2      Be   4   --   1.31244084E+01  2.30342228E+00 -1.00960923E-01  3.18523778E-01
  3    3    3      Be   4   --   1.31509091E+01  2.30444779E+00 -1.54555615E-01  3.18327099E-01
  4    4    4      Be   4   --   1.30573473E+01  2.30911859E+00 -1.13037955E-01  3.18743693E-01
  5    5    5      Be   4   --   1.31104036E+01  2.30499450E+00 -5.15191170E-02  3.17926869E-01
  6    6    6      Be   4   --   1.31561501E+01  2.30835441E+00 -1.44026136E-01  3.17644992E-01
  7    7    7      Si   14  --   3.27479278E+01  1.06014567E+01 -3.84638165E-01  1.13227696E+00
  8    8    8      Si   14  --   3.27952011E+01  1.12317739E+01  5.39858805E-01  1.13282933E+00
  9    9    9      Cl   17  --   2.16957921E+02  1.81964023E+01 -2.04776292E-01  7.84301112E+00
  10   10   10     Cl   17  --   2.13948669E+02  1.71806766E+01  5.52153498E-02  7.83994517E+00
  11   11   11     Cl   17  --   2.18441549E+02  1.64622979E+01  2.36270665E-01  7.23922916E+00
  12   12   12     Cl   17  --   2.20655430E+02  1.71525196E+01  1.97924294E-01  7.84246270E+00
  13   13   13     Cl   17  --   2.08889535E+02  1.68791177E+01 -1.58118639E-01  7.45065576E+00
  14   14   14     Cl   17  --   2.37998805E+02  1.82402850E+01 -8.04585768E-01  7.71543209E+00
  15   15   15     Cl   17  --   2.08384844E+02  1.66646155E+01  5.77748479E-01  7.23598239E+00
  16   16   16     Cl   17  --   2.24010495E+02  1.83249123E+01  9.47790665E-01  7.83997710E+00
  17   17   17     Cl   17  --   2.15741067E+02  1.73226557E+01 -1.76839102E-01  7.84238962E+00
  18   18   18     Cl   17  --   2.25427386E+02  1.87624409E+01  9.81346603E-02  7.83988876E+00
  19   19   19     Cl   17  --   2.33209275E+02  1.70109126E+01 -4.19798342E-01  7.71463334E+00
  20   20   20     Cl   17  --   2.16537581E+02  1.83975648E+01  2.06047285E-01  7.84109318E+00
  21   21   21     Cl   17  --   2.31102012E+02  1.72499484E+01 -9.28070255E-02  7.71480119E+00
  22   22   22     Cl   17  --   2.31890242E+02  1.71707068E+01 -6.66346252E-01  7.70909641E+00
  23   23   23     Cl   17  --   2.35538441E+02  1.76168268E+01  1.96598855E-01  7.72095126E+00
  24   24   24     Cl   17  --   2.17426845E+02  1.73695708E+01  2.39037645E-01  7.84018872E+00
  25   25   25     Cl   17  --   2.17359900E+02  1.77057524E+01  4.73801423E-01  7.84125851E+00
  26   26   26     Cl   17  --   2.10374747E+02  1.83280989E+01 -2.96605998E-01  7.84079299E+00
  27   27   27     Cl   17  --   2.18944001E+02  1.71306404E+01  3.46714496E-01  7.71322021E+00
  28   28   28     Cl   17  --   2.16512683E+02  1.73822883E+01  1.31913762E-02  7.84242436E+00
  29   29   29     Cl   17  --   2.34834741E+02  1.69930502E+01 -1.93864104E-02  7.70902382E+00
  30   30   30     Cl   17  --   2.11624399E+02  1.86046579E+01 -4.71437805E-01  7.44363028E+00
  31   31   31     Cl   17  --   2.27201768E+02  1.71728209E+01 -1.91419591E-01  7.71769082E+00
  32   32   32     Cl   17  --   2.09891440E+02  1.76788780E+01 -1.02624678E-01  7.84062275E+00
  33   33   33     Se   34  --   1.09668166E+02  3.10671753E+01  6.70057768E-01  4.64633189E+00
------------------------------------------------------------------------------------------------
  Sum                            5.55675300E+03  4.87738451E+02 -5.97877303E-12  1.93999998E+02
```

The error bar is the root of the sum of the squares of the two changes in each element's mean. It covers the settings and the choice between these two functionals, and not the choice of how to divide space.

| Element | First run (e) | Lighter settings (e) | HSE06 (e) | ± |
| --- | --- | --- | --- | --- |
| Be | +1.702 | +1.698 | +1.682 | 0.016 |
| Si | +2.902 | +2.889 | +2.867 | 0.025 |
| Se | +1.306 | +1.308 | +1.354 | 0.046 |
| Cl | -0.722 | -0.720 | -0.716 | 0.004 |

Hirshfeld's rule divides space otherwise. It shares the density at each point among the atoms in proportion to their free, neutral densities, and usually gives smaller charges. Here it was applied to the smooth valence density of the first run.

```
* Integrated atomic properties
# Integrable properties 1 to 4
# Id   cp   ncp   Name  Z   mult     Volume            Pop             Lap          electrons
  1    1    1      Be   4   --   1.04473002E+02  3.86701176E+00  2.49340210E+00  1.88314489E+00
  2    2    2      Be   4   --   1.00901694E+02  3.86223686E+00  2.49960420E+00  1.88062526E+00
  3    3    3      Be   4   --   1.02456248E+02  3.86348578E+00  2.50163100E+00  1.88044154E+00
  4    4    4      Be   4   --   1.03043406E+02  3.86481313E+00  2.50440024E+00  1.88242422E+00
  5    5    5      Be   4   --   1.02260747E+02  3.86393935E+00  2.50823191E+00  1.87917984E+00
  6    6    6      Be   4   --   1.00479135E+02  3.86297479E+00  2.49857262E+00  1.87812212E+00
  7    7    7      Si   14  --   1.70070636E+02  1.35559992E+01  3.35411898E+00  3.70774289E+00
  8    8    8      Si   14  --   1.67202726E+02  1.34581913E+01  3.37736960E+00  3.70133650E+00
  9    9    9      Cl   17  --   1.73446802E+02  1.68638733E+01 -1.22612124E+00  7.06580212E+00
  10   10   10     Cl   17  --   1.73954631E+02  1.70111010E+01 -1.21025412E+00  7.07242068E+00
  11   11   11     Cl   17  --   2.04539747E+02  1.65424836E+01 -3.55538859E-01  7.00854061E+00
  12   12   12     Cl   17  --   1.76159883E+02  1.67538458E+01 -1.21992872E+00  7.06669870E+00
  13   13   13     Cl   17  --   1.85338832E+02  1.71365810E+01 -4.88546216E-01  7.18925478E+00
  14   14   14     Cl   17  --   2.01787180E+02  1.65411497E+01 -8.44230178E-01  7.07022197E+00
  15   15   15     Cl   17  --   1.96701506E+02  1.81352360E+01 -3.52439482E-01  7.00667857E+00
  16   16   16     Cl   17  --   1.79931098E+02  1.68909636E+01 -1.23126853E+00  7.07079428E+00
  17   17   17     Cl   17  --   1.72652346E+02  1.65515432E+01 -1.22024581E+00  7.06637200E+00
  18   18   18     Cl   17  --   1.81143199E+02  1.81071148E+01 -1.25092956E+00  7.07114498E+00
  19   19   19     Cl   17  --   1.99252559E+02  1.65825725E+01 -8.40072916E-01  7.07016245E+00
  20   20   20     Cl   17  --   1.73268681E+02  1.67443389E+01 -1.23028063E+00  7.06488470E+00
  21   21   21     Cl   17  --   1.96449154E+02  1.68587137E+01 -8.51356231E-01  7.06832036E+00
  22   22   22     Cl   17  --   1.96132092E+02  1.68612117E+01 -8.62123517E-01  7.05554065E+00
  23   23   23     Cl   17  --   1.99541765E+02  1.66000110E+01 -8.42208518E-01  7.07155990E+00
  24   24   24     Cl   17  --   1.75358631E+02  1.71353156E+01 -1.22647203E+00  7.07071895E+00
  25   25   25     Cl   17  --   1.73679037E+02  1.67900511E+01 -1.23495882E+00  7.06413508E+00
  26   26   26     Cl   17  --   1.71086631E+02  1.69359742E+01 -1.20710510E+00  7.07311319E+00
  27   27   27     Cl   17  --   1.86387932E+02  1.88663061E+01 -8.93795412E-01  7.06659038E+00
  28   28   28     Cl   17  --   1.72995391E+02  1.67326568E+01 -1.23177967E+00  7.06440479E+00
  29   29   29     Cl   17  --   1.99420152E+02  1.65035678E+01 -8.48819836E-01  7.05665195E+00
  30   30   30     Cl   17  --   1.88508963E+02  1.68428612E+01 -4.75381451E-01  7.18646558E+00
  31   31   31     Cl   17  --   1.91661658E+02  1.66822336E+01 -8.77188540E-01  7.06394733E+00
  32   32   32     Cl   17  --   1.71209936E+02  1.72138563E+01 -1.20214036E+00  7.07344891E+00
  33   33   33     Se   34  --   1.65257608E+02  3.21425597E+01  1.48585512E+00  5.56910987E+00
------------------------------------------------------------------------------------------------
  Sum                            5.55675300E+03  4.90224774E+02 -2.28546071E-11  1.94000000E+02
```

critic2 took 18.0 s, reading the grids included, with 16 threads (AMD EPYC).

| Element | Valence | Mean N | Hirshfeld charge (e) | Bader charge (e) |
| --- | --- | --- | --- | --- |
| Be | 2 | 1.881 | +0.119 | +1.702 |
| Si | 4 | 3.704 | +0.296 | +2.902 |
| Se | 6 | 5.569 | +0.431 | +1.306 |
| Cl | 7 | 7.072 | -0.072 | -0.722 |

The nominal charges are oxidation states that were assumed with the composition, and not calculated, so they need not be this structure's. Against them the mean Bader charges are Be +1.70 for +2 (85%), Si +2.90 for +4 (73%), Se +1.31 for +4 (33%) and Cl -0.72 for -1 (72%).

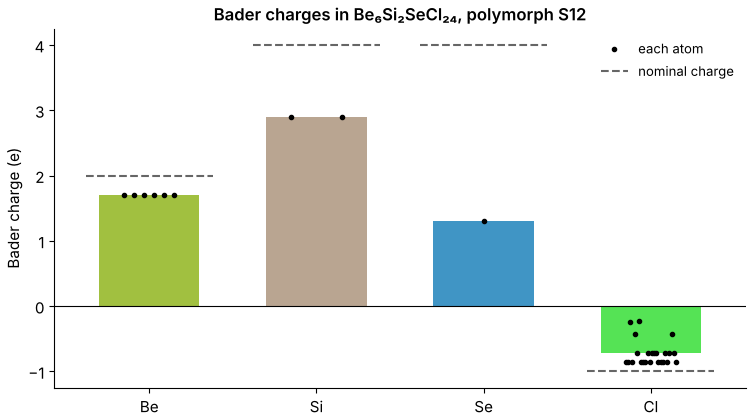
The Bader charge of each atom (dots) and each element's mean (bars), with the assumed nominal charges (dashed).

Neighbours are pairs with no third atom in the sphere that they span, and within 1.2 times either atom's nearest distance, with each distance scaled by the two covalent radii. A contact with under a fifth of the density of the densest one between the same elements is left out, as is one whose line dips twice. Along each pair's straight line the density of all electrons was interpolated, and its least value found. That lies close to the bond critical point of an unbent bond. It is low where closed shells touch, and higher where electrons are shared. Its place divides the distance into two radii.

| Pair | Distance (Å) | In the cell | Least density (e/Å³) | First radius (Å) | Second radius (Å) |
| --- | --- | --- | --- | --- | --- |
| Si2–Cl14 | 2.018 | 1 | 0.777 | 0.75 | 1.27 |
| Si2–Cl21 | 2.018 | 1 | 0.776 | 0.75 | 1.27 |
| Si1–Cl11 | 2.021 | 1 | 0.770 | 0.75 | 1.27 |
| Si1–Cl15 | 2.022 | 1 | 0.769 | 0.75 | 1.27 |
| Si1–Cl13 | 2.024 | 1 | 0.767 | 0.75 | 1.28 |
| Si1–Cl6 | 2.027 | 1 | 0.763 | 0.75 | 1.28 |
| Si2–Cl19 | 2.031 | 1 | 0.757 | 0.75 | 1.28 |
| Si2–Cl23 | 2.031 | 1 | 0.756 | 0.75 | 1.28 |
| Se–Cl7 | 2.160 | 1 | 0.885 | 1.04 | 1.12 |
| Se–Cl3 | 2.167 | 1 | 0.873 | 1.04 | 1.13 |
| Se–Cl22 | 2.338 | 1 | 0.622 | 1.12 | 1.22 |
| Se–Cl5 | 2.343 | 1 | 0.616 | 1.12 | 1.22 |
| Be1–Cl18 | 2.015 | 1 | 0.384 | 0.60 | 1.41 |
| Be4–Cl24 | 2.016 | 1 | 0.384 | 0.60 | 1.41 |
| Be2–Cl2 | 2.017 | 1 | 0.384 | 0.61 | 1.41 |
| Be1–Cl1 | 2.023 | 1 | 0.377 | 0.61 | 1.42 |
| Be5–Cl24 | 2.023 | 1 | 0.376 | 0.61 | 1.42 |
| Be3–Cl16 | 2.024 | 1 | 0.377 | 0.61 | 1.42 |
| Be4–Cl4 | 2.025 | 1 | 0.375 | 0.61 | 1.42 |
| Be5–Cl20 | 2.026 | 1 | 0.374 | 0.61 | 1.42 |
| Be6–Cl9 | 2.028 | 1 | 0.373 | 0.61 | 1.42 |
| Be1–Cl4 | 2.029 | 1 | 0.373 | 0.61 | 1.42 |
| Be4–Cl1 | 2.029 | 1 | 0.372 | 0.61 | 1.42 |
| Be2–Cl20 | 2.030 | 1 | 0.371 | 0.61 | 1.42 |
| Be5–Cl17 | 2.030 | 1 | 0.370 | 0.61 | 1.42 |
| Be6–Cl18 | 2.030 | 1 | 0.371 | 0.61 | 1.42 |
| Be3–Cl12 | 2.031 | 1 | 0.370 | 0.61 | 1.42 |
| Be3–Cl9 | 2.031 | 1 | 0.370 | 0.61 | 1.42 |
| Be2–Cl17 | 2.032 | 1 | 0.368 | 0.61 | 1.42 |
| Be6–Cl12 | 2.032 | 1 | 0.369 | 0.61 | 1.42 |
| Be3–Cl2 | 2.033 | 1 | 0.368 | 0.61 | 1.42 |
| Be1–Cl8 | 2.034 | 1 | 0.366 | 0.61 | 1.42 |
| Be5–Cl10 | 2.034 | 1 | 0.366 | 0.61 | 1.42 |
| Be6–Cl8 | 2.034 | 1 | 0.367 | 0.61 | 1.42 |
| Be2–Cl16 | 2.035 | 1 | 0.366 | 0.61 | 1.42 |
| Be4–Cl10 | 2.036 | 1 | 0.364 | 0.61 | 1.43 |

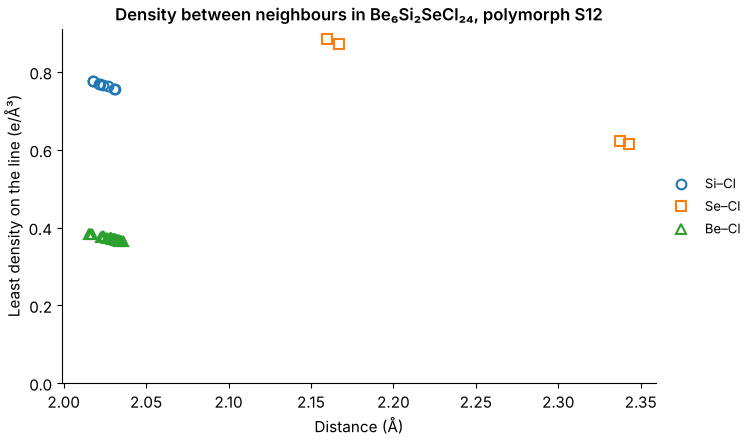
The least electron density on the straight line between each pair of neighbours, against their distance.

This is the density in e/Å³ along the densest contact of each pair of elements, against the share of the way from the first atom to the second.

| Share | Si–Cl, 2.02 Å | Se–Cl, 2.16 Å | Be–Cl, 2.02 Å |
| --- | --- | --- | --- |
| 0.15 | 18.6 | 39.1 | 3.29 |
| 0.20 | 5.85 | 11.6 | 1.02 |
| 0.25 | 2 | 3.78 | 0.478 |
| 0.30 | 0.989 | 1.77 | 0.384 |
| 0.35 | 0.784 | 1.19 | 0.417 |
| 0.40 | 0.799 | 0.98 | 0.497 |
| 0.45 | 0.881 | 0.896 | 0.614 |
| 0.50 | 1.01 | 0.893 | 0.774 |
| 0.55 | 1.18 | 0.967 | 0.99 |
| 0.60 | 1.4 | 1.12 | 1.27 |
| 0.65 | 1.67 | 1.35 | 1.6 |
| 0.70 | 1.94 | 1.62 | 1.92 |
| 0.75 | 2.28 | 1.93 | 2.3 |
| 0.80 | 3.96 | 3 | 3.97 |
| 0.85 | 14.7 | 10.6 | 14.7 |

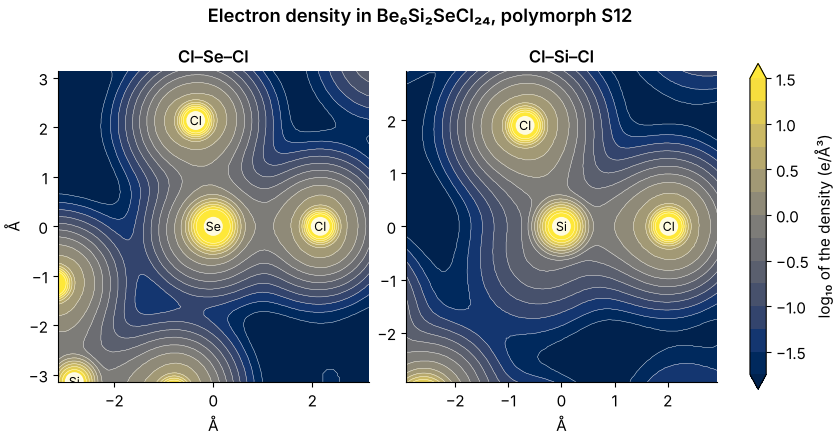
The density of all electrons in planes through Cl–Se–Cl and Cl–Si–Cl, with contours a quarter of a decade apart. Atoms within 0.35 Å of a plane are labelled.

The electron localisation function, ELF, is near 1 where electrons pair, 0.5 in a uniform gas, and near 0 between closed shells. It was found from the smooth valence orbitals on a grid of 40×72×80 points, so it is only qualitative near a nucleus, and means nothing inside the cores. These are its values along the same lines.

| Share | Si–Cl | Se–Cl | Be–Cl |
| --- | --- | --- | --- |
| 0.25 | 0.60 | 0.76 | 0.41 |
| 0.30 | 0.76 | 0.79 | 0.65 |
| 0.35 | 0.84 | 0.80 | 0.79 |
| 0.40 | 0.86 | 0.79 | 0.85 |
| 0.45 | 0.88 | 0.77 | 0.87 |
| 0.50 | 0.87 | 0.76 | 0.88 |
| 0.55 | 0.87 | 0.76 | 0.89 |
| 0.60 | 0.85 | 0.77 | 0.88 |
| 0.65 | 0.83 | 0.77 | 0.87 |
| 0.70 | 0.77 | 0.73 | 0.83 |
| 0.75 | 0.67 | 0.64 | 0.75 |

| Pair | Mean ELF where the density is least |
| --- | --- |
| Si–Cl | 0.85 |
| Se–Cl | 0.67 |
| Be–Cl | 0.64 |

Only the outer shell of Be and Si counts in this ELF, which raises it beside those elements even where a bond is ionic. A high value there doesn't show covalent bonding.

Its maxima above 0.6 that lie over 0.45 Å from every nucleus mark bonding pairs, lone pairs, or the closed outer shell of an anion or a cation. One this close to a heavy atom can lie inside its core. In a void with almost no density the function is unreliable. Those over 0.5 Å beyond the nearest atom's covalent radius aren't listed. This is the highest beside each site.

| Nearest site | ELF | Fractional position | Distance (Å) | Next nearest | Its distance (Å) |
| --- | --- | --- | --- | --- | --- |
| Se | 0.96 | 0.100 0.556 0.950 | 0.78 | Cl5 | 2.35 |
| Cl3 | 0.92 | 0.050 0.292 0.088 | 0.79 | Se | 2.45 |
| Cl7 | 0.92 | 0.375 0.500 0.138 | 0.74 | Se | 2.44 |
| Cl20 | 0.91 | 0.000 0.472 0.650 | 0.79 | Be2 | 2.46 |
| Cl18 | 0.91 | 0.525 0.806 0.025 | 0.78 | Be1 | 2.44 |
| Cl24 | 0.91 | 0.700 0.236 0.925 | 0.81 | Be4 | 2.47 |
| Cl1 | 0.91 | 0.900 0.903 0.962 | 0.77 | Be4 | 2.48 |
| Cl16 | 0.91 | 0.375 0.569 0.612 | 0.78 | Be2 | 2.49 |
| Cl2 | 0.91 | 0.700 0.417 0.362 | 0.78 | Be2 | 2.47 |
| Cl9 | 0.91 | 0.225 0.569 0.312 | 0.75 | Be3 | 2.48 |
| Cl10 | 0.91 | 0.050 0.069 0.700 | 0.77 | Be5 | 2.45 |
| Cl12 | 0.91 | 0.625 0.819 0.338 | 0.79 | Be6 | 2.47 |
| Cl4 | 0.91 | 0.325 0.139 0.988 | 0.74 | Be4 | 2.45 |
| Cl17 | 0.91 | 0.500 0.278 0.700 | 0.76 | Be5 | 2.38 |
| Cl8 | 0.91 | 0.175 0.972 0.250 | 0.73 | Be1 | 2.41 |
| Cl19 | 0.91 | 0.725 0.583 0.775 | 0.77 | Si2 | 2.41 |
| Cl6 | 0.91 | 0.450 0.153 0.175 | 0.79 | Si1 | 2.44 |
| Cl23 | 0.91 | 0.275 0.750 0.738 | 0.78 | Si2 | 2.42 |
| Cl13 | 0.91 | 0.375 0.333 0.362 | 0.79 | Si1 | 2.40 |
| Cl21 | 0.91 | 0.725 0.972 0.712 | 0.78 | Si2 | 2.40 |
| Cl15 | 0.91 | 0.800 0.139 0.475 | 0.75 | Si1 | 2.37 |
| Cl14 | 0.91 | 0.050 0.736 0.538 | 0.79 | Si2 | 2.43 |
| Cl11 | 0.91 | 0.475 0.931 0.500 | 0.78 | Si1 | 2.41 |
| Cl5 | 0.91 | 0.900 0.681 0.050 | 0.79 | Se | 2.51 |
| Cl22 | 0.91 | 0.250 0.444 0.812 | 0.76 | Se | 2.55 |
| Si2 | 0.88 | 0.025 0.764 0.750 | 0.98 | Cl23 | 1.06 |
| Si1 | 0.87 | 0.425 0.194 0.388 | 0.93 | Cl13 | 1.10 |

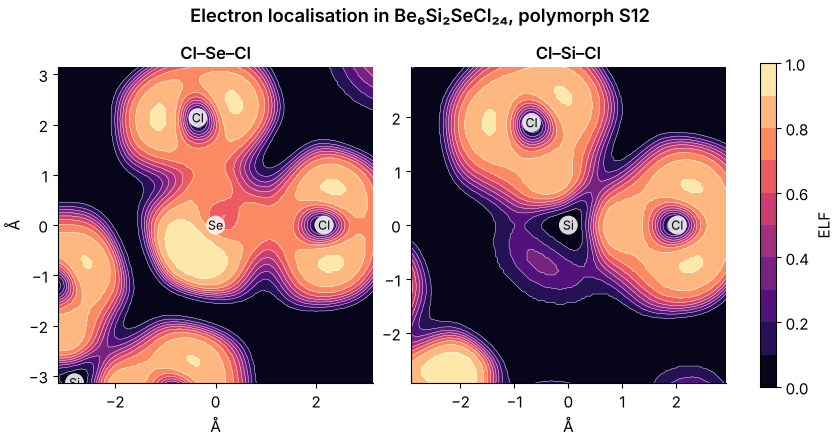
The electron localisation function of the valence electrons in planes through Cl–Se–Cl and Cl–Si–Cl. Atoms within 0.35 Å of a plane are labelled, and values inside their cores mean nothing. Any specks or ragged edges where the density is low are numerical noise.

VASP averages an electron's electrostatic energy in the smooth density over a small sphere round each nucleus. Between atoms of one element, a lower energy tends to bind the core electrons more tightly. It isn't a core level, which also feels exchange and correlation, and the true shape of the atom's own shells inside its sphere. So calculated core levels can split by more or less. These are VASP's values in eV, with the atoms in order of atomic number.

```
 average (electrostatic) potential at core
       1 -39.1003       2 -39.1171       3 -39.1211       4 -39.1112       5 -39.1385
       6 -39.1538       7 -92.4203       8 -92.5977       9-152.1612      10-152.1472
      11-153.2796      12-152.1692      13-151.5736      14-152.5656      15-153.2769
      16-152.2022      17-152.1864      18-152.2104      19-152.5278      20-152.1780
      21-152.5359      22-152.6543      23-152.5356      24-152.1676      25-152.1831
      26-152.1494      27-152.7910      28-152.1771      29-152.6572      30-151.5853
      31-152.7934      32-152.1366      33 -64.7723
```

| Site | Energy at the core (eV) | Below the element's mean (eV) | Madelung potential of the Bader charges (V) | Of the nominal charges (V) |
| --- | --- | --- | --- | --- |
| Be1 | -39.100 | -0.02 | -13.84 | -16.87 |
| Be2 | -39.117 | -0.01 | -13.84 | -16.91 |
| Be3 | -39.121 | 0.00 | -13.94 | -17.22 |
| Be4 | -39.111 | -0.01 | -13.92 | -16.95 |
| Be5 | -39.139 | +0.01 | -13.91 | -16.93 |
| Be6 | -39.154 | +0.03 | -13.90 | -17.16 |
| Si1 | -92.420 | -0.09 | -23.00 | -32.42 |
| Si2 | -92.598 | +0.09 | -22.29 | -29.42 |
| Se | -64.772 | 0.00 | -10.45 | -28.70 |
| Cl1 | -152.161 | -0.21 | +10.74 | +12.20 |
| Cl2 | -152.147 | -0.22 | +10.38 | +11.04 |
| Cl3 | -153.280 | +0.91 | +1.93 | +10.18 |
| Cl4 | -152.169 | -0.20 | +10.32 | +11.32 |
| Cl5 | -151.574 | -0.79 | +3.11 | +10.08 |
| Cl6 | -152.566 | +0.20 | +8.90 | +11.33 |
| Cl7 | -153.277 | +0.91 | +1.90 | +10.91 |
| Cl8 | -152.202 | -0.17 | +10.60 | +11.60 |
| Cl9 | -152.186 | -0.18 | +10.40 | +11.24 |
| Cl10 | -152.210 | -0.16 | +10.63 | +12.07 |
| Cl11 | -152.528 | +0.16 | +9.20 | +12.53 |
| Cl12 | -152.178 | -0.19 | +10.58 | +11.56 |
| Cl13 | -152.536 | +0.17 | +8.90 | +11.45 |
| Cl14 | -152.654 | +0.29 | +9.42 | +13.38 |
| Cl15 | -152.536 | +0.17 | +9.23 | +12.02 |
| Cl16 | -152.168 | -0.20 | +10.87 | +12.65 |
| Cl17 | -152.183 | -0.19 | +10.60 | +11.73 |
| Cl18 | -152.149 | -0.22 | +10.71 | +12.35 |
| Cl19 | -152.791 | +0.42 | +9.82 | +15.87 |
| Cl20 | -152.177 | -0.19 | +10.74 | +12.22 |
| Cl21 | -152.657 | +0.29 | +9.33 | +13.50 |
| Cl22 | -151.585 | -0.78 | +2.86 | +10.25 |
| Cl23 | -152.793 | +0.42 | +9.94 | +15.79 |
| Cl24 | -152.137 | -0.23 | +10.27 | +11.42 |

The Madelung potentials are Ewald sums over point charges at the other nuclei. A higher one binds electrons more tightly, but it leaves out the atom's own charge and the shapes of its neighbours, so it need not follow small shifts. Their energy, E = ½ Σ qV, is -6.85 eV per atom with the Bader charges and -12.95 with the nominal ones.

## Thermal conductivity of the lattice of polymorph S12

The phonons here are calculated in the learned interatomic potential that was used for the structure search.

Phonons carry heat in two ways. Each mode travels as a particle until it is scattered, which gives κ = Σ c·v·v·τ/V from its heat capacity c, group velocity v and lifetime τ. Where branches lie closer together than their widths, heat also passes between them like a wave. That second part, the coherence, comes from the terms of the Green–Kubo formula that join two different branches at one wave vector, each weighted by a Lorentzian of their difference in frequency with the sum of their widths. It is negligible in simple crystals, but its share grows with temperature, and it can dominate in large or soft cells. Both need the modes' widths, and so the cubic part of the energy.

### Polymorph S12

The structure (33 atoms in the primitive cell) is at rest in the potential, and its harmonic constants come from a supercell of 1584 atoms.

#### How anharmonic it is

Six supercells were drawn at each temperature from the harmonic phonons' own distribution of displacements, with zero-point motion and without modes under 0.3 THz. The measure is the rms of the force that the harmonic constants miss, over the rms of the whole force. The test's supercell is smaller than the phonons', and has harmonic constants of its own. Perturbation theory is taken here to be rough where that passes 0.4.

| T (K) | All atoms | Be | Si | Cl | Se |
| --- | --- | --- | --- | --- | --- |
| 100 | 0.242 | 0.218 | 0.196 | 0.268 | 0.270 |
| 300 | 0.399 | 0.291 | 0.301 | 0.460 | 0.331 |
| 600 | 0.654 | 0.378 | 0.466 | 0.727 | 0.607 |

#### Third-order force constants

Each atom of the primitive cell was moved by ±0.03 Å along each axis, together with each atom within 6.25 Å of it, in a supercell of 99 atoms. That took 48,996 supercells. From the force F on a third atom, Φ = −[F(+,+) − F(+,−) − F(−,+) + F(−,−)]/(4h²), where h is the step. The constants were kept for the 28,833 ordered sets of three atoms, the first in the primitive cell, that all lie within that range of one another. They should not depend on the order of the three, and averaging over the orders changed them by 0.30%. They should also sum to zero over any one atom, since moving the whole crystal costs nothing. The cut-off breaks that rule slightly, and restoring it changed them by 0.49%.

#### Widths

A mode decays into two others, or merges with one, at a rate given by the golden rule, and its width is that rate over 2π. The sum runs over a mesh of 160 wave vectors, of which 82 are distinct, with tetrahedra for the conservation of energy. Natural isotopes add a width that doesn't depend on temperature. Widths here are full widths in THz, and a lifetime is τ = 1/(2π × width). These are the optical modes at Γ. The rule fails for a mode that is wider than its frequency, and overstates the isotopes' width in a flat branch. No separate long-range electric term is added to the phonons, so the splitting of longitudinal from transverse optical modes is missing at Γ and rough near it.

| Mode | THz | Width at 100 K | 300 K | 600 K | From isotopes | Lifetime at 300 K (ps) |
| --- | --- | --- | --- | --- | --- | --- |
| 4 | 0.74 | 0.0442 | 0.1361 | 0.2728 | 0.0004 | 1.17 |
| 5 | 0.82 | 0.0349 | 0.1074 | 0.2154 | 0.0004 | 1.48 |
| 6 | 0.90 | 0.0337 | 0.1039 | 0.2083 | 0.0002 | 1.53 |
| 7 | 1.01 | 0.0290 | 0.0898 | 0.1803 | 0.0005 | 1.76 |
| 8 | 1.06 | 0.0318 | 0.0981 | 0.1968 | 0.0005 | 1.61 |
| 9 | 1.10 | 0.0365 | 0.1127 | 0.2261 | 0.0003 | 1.41 |
| 10 | 1.11 | 0.0256 | 0.0794 | 0.1593 | 0.0005 | 1.99 |
| 11 | 1.14 | 0.0239 | 0.0740 | 0.1484 | 0.0007 | 2.13 |
| 12 | 1.19 | 0.0274 | 0.0842 | 0.1688 | 0.0004 | 1.88 |
| 13 | 1.23 | 0.0306 | 0.0940 | 0.1886 | 0.0008 | 1.68 |
| 14 | 1.26 | 0.0238 | 0.0730 | 0.1463 | 0.0010 | 2.15 |
| 15 | 1.37 | 0.0381 | 0.1166 | 0.2336 | 0.0007 | 1.36 |
| 16 | 1.42 | 0.0442 | 0.1359 | 0.2725 | 0.0005 | 1.17 |
| 17 | 1.49 | 0.0430 | 0.1306 | 0.2616 | 0.0010 | 1.21 |
| 18 | 1.53 | 0.0378 | 0.1157 | 0.2319 | 0.0008 | 1.37 |
| 19 | 1.62 | 0.0480 | 0.1462 | 0.2929 | 0.0011 | 1.08 |
| 20 | 1.62 | 0.0523 | 0.1584 | 0.3170 | 0.0015 | 0.996 |
| 21 | 1.68 | 0.0890 | 0.2688 | 0.5382 | 0.0015 | 0.589 |
| 22 | 1.76 | 0.0477 | 0.1460 | 0.2927 | 0.0010 | 1.08 |
| 23 | 1.88 | 0.0751 | 0.2301 | 0.4612 | 0.0008 | 0.689 |
| 24 | 1.98 | 0.0685 | 0.2085 | 0.4177 | 0.0030 | 0.753 |
| 25 | 2.00 | 0.0705 | 0.2206 | 0.4437 | 0.0004 | 0.720 |
| 26 | 2.18 | 0.1149 | 0.3452 | 0.6907 | 0.0013 | 0.459 |
| 27 | 2.60 | 0.0831 | 0.2513 | 0.5032 | 0.0001 | 0.633 |
| 28 | 2.66 | 0.1027 | 0.3113 | 0.6238 | 0.0002 | 0.511 |
| 29 | 3.25 | 0.0525 | 0.1580 | 0.3167 | 0.0071 | 0.964 |
| 30 | 3.56 | 0.0413 | 0.1263 | 0.2549 | 0.0021 | 1.24 |
| 31 | 3.59 | 0.0437 | 0.1327 | 0.2669 | 0.0020 | 1.18 |
| 32 | 3.61 | 0.0456 | 0.1386 | 0.2791 | 0.0017 | 1.14 |
| 33 | 3.69 | 0.0399 | 0.1239 | 0.2506 | 0.0030 | 1.25 |
| 34 | 3.73 | 0.0500 | 0.1515 | 0.3050 | 0.0064 | 1.01 |
| 35 | 3.82 | 0.0185 | 0.0571 | 0.1154 | 0.0012 | 2.73 |
| 36 | 3.86 | 0.0284 | 0.0891 | 0.1797 | 0.0027 | 1.73 |
| 37 | 3.91 | 0.0319 | 0.0980 | 0.1973 | 0.0018 | 1.59 |
| 38 | 3.96 | 0.0413 | 0.1258 | 0.2526 | 0.0043 | 1.22 |
| 39 | 4.23 | 0.0283 | 0.0890 | 0.1801 | 0.0069 | 1.66 |
| 40 | 4.46 | 0.0105 | 0.0316 | 0.0634 | 0.0408 | 2.20 |
| 41 | 4.52 | 0.0169 | 0.0540 | 0.1090 | 0.0780 | 1.21 |
| 42 | 4.61 | 0.0184 | 0.0568 | 0.1144 | 0.0524 | 1.46 |
| 43 | 4.62 | 0.0138 | 0.0453 | 0.0916 | 0.0766 | 1.30 |
| 44 | 5.07 | 0.0363 | 0.1152 | 0.2348 | 0.0008 | 1.37 |
| 45 | 5.12 | 0.0629 | 0.2022 | 0.4081 | 0.0862 | 0.552 |
| 46 | 5.20 | 0.0327 | 0.1058 | 0.2163 | 0.0002 | 1.50 |
| 47 | 5.26 | 0.0106 | 0.0350 | 0.0711 | 0.0029 | 4.21 |
| 48 | 5.34 | 0.0192 | 0.0601 | 0.1215 | 0.0012 | 2.60 |
| 49 | 5.65 | 0.0280 | 0.0782 | 0.1556 | 0.1294 | 0.766 |
| 50 | 5.93 | 0.0750 | 0.2158 | 0.4302 | 0.0655 | 0.566 |
| 51 | 6.29 | 0.0055 | 0.0167 | 0.0344 | 0.0051 | 7.28 |
| 52 | 6.30 | 0.0061 | 0.0192 | 0.0397 | 0.0080 | 5.86 |
| 53 | 6.32 | 0.0082 | 0.0254 | 0.0522 | 0.0057 | 5.13 |
| 54 | 6.36 | 0.0106 | 0.0311 | 0.0630 | 0.0025 | 4.74 |
| 55 | 6.49 | 0.0194 | 0.0688 | 0.1522 | 0.1923 | 0.609 |
| 56 | 6.54 | 0.0045 | 0.0162 | 0.0359 | 0.0163 | 4.90 |
| 57 | 6.60 | 0.0059 | 0.0190 | 0.0407 | 0.0149 | 4.69 |
| 58 | 6.66 | 0.0300 | 0.0807 | 0.1611 | the rule fails | none |
| 59 | 6.68 | 0.0053 | 0.0185 | 0.0406 | the rule fails | none |
| 60 | 6.69 | 0.0133 | 0.0385 | 0.0791 | 0.0951 | 1.19 |
| 61 | 6.74 | 0.0471 | 0.1315 | 0.2638 | 0.0001 | 1.21 |
| 62 | 6.76 | 0.0326 | 0.0967 | 0.1968 | 0.0000 | 1.65 |
| 63 | 8.56 | 0.0185 | 0.1014 | 0.2217 | 0.0004 | 1.56 |
| 64 | 8.67 | 0.0173 | 0.0502 | 0.1018 | 0.3401 | 0.408 |
| 65 | 8.73 | 0.0144 | 0.0447 | 0.0928 | 0.0006 | 3.51 |
| 66 | 8.94 | 0.0257 | 0.0683 | 0.1364 | 0.0565 | 1.27 |
| 67 | 9.65 | 0.0273 | 0.1427 | 0.3092 | 0.0001 | 1.11 |
| 68 | 9.67 | 0.0288 | 0.1494 | 0.3229 | 0.0000 | 1.07 |
| 69 | 10.09 | 0.0147 | 0.0579 | 0.1236 | 0.0000 | 2.75 |
| 70 | 10.13 | 0.0133 | 0.0466 | 0.0984 | 0.1004 | 1.08 |
| 71 | 10.26 | 0.0105 | 0.0335 | 0.0718 | 0.0096 | 3.69 |
| 72 | 11.91 | 0.0028 | 0.0083 | 0.0167 | 0.0000 | 19.2 |
| 73 | 12.46 | 0.0040 | 0.0102 | 0.0201 | the rule fails | none |
| 74 | 12.69 | 0.0101 | 0.1051 | 0.2511 | the rule fails | none |
| 75 | 12.73 | 0.0061 | 0.0636 | 0.1523 | the rule fails | none |
| 76 | 13.09 | 0.0916 | 0.2541 | 0.5176 | 0.0020 | 0.622 |
| 77 | 13.20 | 0.1499 | 0.3618 | 0.7160 | 0.0047 | 0.434 |
| 78 | 13.44 | 0.0613 | 0.1891 | 0.3939 | 0.0001 | 0.841 |
| 79 | 13.55 | 0.0592 | 0.1981 | 0.4183 | 0.0000 | 0.803 |
| 80 | 13.58 | 0.0585 | 0.1778 | 0.3690 | 0.0009 | 0.890 |
| 81 | 13.62 | 0.0694 | 0.2128 | 0.4419 | 0.0004 | 0.746 |
| 82 | 15.24 | 0.0460 | 0.1316 | 0.2672 | 0.0000 | 1.21 |
| 83 | 17.82 | 0.0798 | 0.1878 | 0.3640 | 0.0026 | 0.836 |
| 84 | 17.87 | 0.0689 | 0.1527 | 0.2930 | 0.0390 | 0.830 |
| 85 | 17.96 | 0.1402 | 0.2880 | 0.5449 | 0.0181 | 0.520 |
| 86 | 18.11 | 0.0645 | 0.1404 | 0.2678 | 0.0468 | 0.850 |
| 87 | 18.24 | 0.0453 | 0.1001 | 0.1918 | 0.0276 | 1.25 |
| 88 | 18.27 | 0.0348 | 0.0734 | 0.1391 | 0.0814 | 1.03 |
| 89 | 18.33 | 0.0565 | 0.1187 | 0.2250 | 0.0690 | 0.848 |
| 90 | 18.37 | 0.0763 | 0.1602 | 0.3035 | 0.0481 | 0.764 |
| 91 | 18.46 | 0.0989 | 0.2138 | 0.4073 | 0.0085 | 0.716 |
| 92 | 18.72 | 0.0417 | 0.0930 | 0.1778 | 0.0093 | 1.56 |
| 93 | 18.89 | 0.1396 | 0.2708 | 0.5045 | 0.0068 | 0.573 |
| 94 | 19.09 | 0.0618 | 0.1222 | 0.2282 | 0.0164 | 1.15 |
| 95 | 19.24 | 0.2099 | 0.3711 | 0.6769 | 0.0230 | 0.404 |
| 96 | 19.41 | 0.0901 | 0.1728 | 0.3207 | 0.0121 | 0.861 |
| 97 | 20.67 | 0.0272 | 0.0680 | 0.1322 | 0.0001 | 2.34 |
| 98 | 20.76 | 0.0308 | 0.0744 | 0.1435 | 0.0000 | 2.14 |
| 99 | 21.56 | 0.0128 | 0.0258 | 0.0480 | 0.0005 | 6.05 |

Over the whole mesh at 300 K, with the branches numbered by frequency and the means weighted by heat capacity:

| Branch | Mean THz | Heat capacity (kJ/(m³ K)) | Mean speed (km/s) | Mean width (THz) | Particle conductivity (mW/(m K)) |
| --- | --- | --- | --- | --- | --- |
| 1 | 0.58 | 16.4 | 0.967 | 0.0913 | 27.3 |
| 2 | 0.67 | 16.6 | 0.709 | 0.0915 | 13.6 |
| 3 | 0.77 | 16.6 | 0.608 | 0.1004 | 9.0 |
| 4 | 0.84 | 16.7 | 0.475 | 0.1011 | 2.9 |
| 5 | 0.91 | 16.7 | 0.406 | 0.0943 | 2.0 |
| 6 | 0.98 | 16.7 | 0.407 | 0.0923 | 2.5 |
| 7 | 1.04 | 16.7 | 0.412 | 0.0906 | 2.3 |
| 8 | 1.09 | 16.7 | 0.355 | 0.0895 | 1.8 |
| 9 | 1.14 | 16.7 | 0.361 | 0.0859 | 1.8 |
| 10 | 1.20 | 16.7 | 0.406 | 0.0866 | 2.6 |
| 11 | 1.24 | 16.7 | 0.341 | 0.0930 | 1.5 |
| 12 | 1.29 | 16.7 | 0.328 | 0.0960 | 1.3 |
| 13 | 1.33 | 16.7 | 0.337 | 0.1027 | 1.5 |
| 14 | 1.38 | 16.6 | 0.329 | 0.1108 | 1.2 |
| 15 | 1.43 | 16.6 | 0.342 | 0.1172 | 1.2 |
| 16 | 1.49 | 16.6 | 0.288 | 0.1297 | 0.7 |
| 17 | 1.54 | 16.6 | 0.291 | 0.1425 | 0.8 |
| 18 | 1.59 | 16.6 | 0.302 | 0.1531 | 0.7 |
| 19 | 1.64 | 16.6 | 0.298 | 0.1610 | 0.6 |
| 20 | 1.69 | 16.6 | 0.342 | 0.1824 | 1.0 |
| 21 | 1.75 | 16.6 | 0.282 | 0.2001 | 0.5 |
| 22 | 1.80 | 16.6 | 0.380 | 0.2078 | 1.3 |
| 23 | 1.88 | 16.6 | 0.275 | 0.2172 | 0.5 |
| 24 | 1.97 | 16.6 | 0.272 | 0.2489 | 0.5 |
| 25 | 2.10 | 16.6 | 0.270 | 0.2693 | 0.5 |
| 26 | 2.16 | 16.5 | 0.293 | 0.2785 | 0.5 |
| 27 | 2.37 | 16.5 | 1.241 | 0.2720 | 6.1 |
| 28 | 2.73 | 16.5 | 2.505 | 0.2354 | 42.6 |
| 29 | 3.15 | 16.4 | 1.307 | 0.1955 | 19.7 |
| 30 | 3.30 | 16.3 | 1.255 | 0.1648 | 22.9 |
| 31 | 3.37 | 16.3 | 1.016 | 0.1602 | 9.8 |
| 32 | 3.47 | 16.3 | 0.855 | 0.1757 | 7.8 |
| 33 | 3.59 | 16.3 | 0.775 | 0.1709 | 6.2 |
| 34 | 3.72 | 16.2 | 0.469 | 0.1735 | 3.6 |
| 35 | 3.93 | 16.2 | 1.318 | 0.1025 | 18.5 |
| 36 | 3.99 | 16.2 | 1.201 | 0.1066 | 16.4 |
| 37 | 4.07 | 16.1 | 1.275 | 0.1022 | 16.0 |
| 38 | 4.20 | 16.1 | 1.425 | 0.0962 | 50.8 |
| 39 | 4.39 | 16.0 | 1.068 | 0.0808 | 46.1 |
| 40 | 4.49 | 16.0 | 0.414 | 0.0925 | 6.3 |
| 41 | 4.53 | 16.0 | 0.563 | 0.1098 | 11.9 |
| 42 | 4.59 | 16.0 | 0.445 | 0.1250 | 6.4 |
| 43 | 4.63 | 16.0 | 0.386 | 0.1340 | 5.1 |
| 44 | 4.80 | 15.9 | 1.276 | 0.1116 | 20.9 |
| 45 | 4.98 | 15.9 | 1.809 | 0.1342 | 36.2 |
| 46 | 5.16 | 15.8 | 0.997 | 0.2190 | 23.6 |
| 47 | 5.47 | 15.7 | 1.882 | 0.0719 | 57.8 |
| 48 | 5.54 | 15.7 | 1.344 | 0.0933 | 28.4 |
| 49 | 5.69 | 15.6 | 0.661 | 0.1512 | 13.8 |
| 50 | 5.89 | 15.5 | 0.822 | 0.2381 | 15.9 |
| 51 | 6.06 | 15.5 | 1.239 | 0.0946 | 29.3 |
| 52 | 6.11 | 15.4 | 1.203 | 0.0568 | 28.5 |
| 53 | 6.18 | 15.4 | 1.326 | 0.0613 | 34.0 |
| 54 | 6.40 | 15.3 | 0.474 | 0.0447 | 6.4 |
| 55 | 6.46 | 15.3 | 0.430 | 0.0996 | 7.2 |
| 56 | 6.51 | 15.3 | 0.233 | 0.2367 | 5.2 |
| 57 | 6.56 | 15.3 | 0.194 | 0.2457 | 2.5 |
| 58 | 6.62 | 15.2 | 0.194 | the rule fails | 2.5 |
| 59 | 6.66 | 15.2 | 0.107 | the rule fails | 1.5 |
| 60 | 6.68 | 15.2 | 0.091 | 0.2606 | 0.4 |
| 61 | 6.70 | 15.2 | 0.148 | 0.3276 | 2.5 |
| 62 | 7.31 | 14.9 | 3.218 | 0.1334 | 70.6 |
| 63 | 8.24 | 14.5 | 2.288 | 0.0890 | 57.3 |
| 64 | 8.68 | 14.3 | 0.146 | 0.7899 | 0.1 |
| 65 | 8.90 | 14.2 | 0.983 | 0.1081 | 12.7 |
| 66 | 9.11 | 14.0 | 1.167 | 0.1045 | 12.0 |
| 67 | 9.47 | 13.9 | 1.145 | 0.1463 | 7.0 |
| 68 | 9.80 | 13.7 | 0.762 | 0.1671 | 2.6 |
| 69 | 10.02 | 13.6 | 0.445 | 0.1296 | 1.2 |
| 70 | 10.16 | 13.5 | 0.219 | 0.1590 | 0.3 |
| 71 | 10.23 | 13.4 | 0.077 | 0.2807 | 0.0 |
| 72 | 12.02 | 12.4 | 0.215 | 0.2735 | 0.2 |
| 73 | 12.47 | 12.1 | 0.041 | the rule fails | 0.0 |
| 74 | 12.69 | 12.0 | 0.014 | the rule fails | 0.0 |
| 75 | 12.73 | 12.0 | 0.014 | the rule fails | 0.0 |
| 76 | 13.13 | 11.7 | 0.255 | 0.3216 | 0.1 |
| 77 | 13.23 | 11.7 | 0.248 | 0.3424 | 0.1 |
| 78 | 13.36 | 11.6 | 0.467 | 0.1963 | 0.9 |
| 79 | 13.45 | 11.5 | 0.650 | 0.2035 | 1.4 |
| 80 | 13.62 | 11.4 | 0.285 | 0.2041 | 0.3 |
| 81 | 13.68 | 11.4 | 0.354 | 0.2248 | 0.4 |
| 82 | 15.70 | 10.1 | 3.520 | 0.1469 | 59.5 |
| 83 | 17.22 | 9.2 | 4.257 | 0.2835 | 35.1 |
| 84 | 17.95 | 8.8 | 0.496 | 0.2389 | 1.0 |
| 85 | 18.11 | 8.7 | 0.383 | 0.2221 | 0.6 |
| 86 | 18.20 | 8.6 | 0.339 | 0.2082 | 0.3 |
| 87 | 18.29 | 8.6 | 0.322 | 0.2023 | 0.4 |
| 88 | 18.36 | 8.5 | 0.336 | 0.2032 | 0.3 |
| 89 | 18.44 | 8.5 | 0.377 | 0.1856 | 0.4 |
| 90 | 18.52 | 8.4 | 0.340 | 0.1666 | 0.4 |
| 91 | 18.65 | 8.4 | 0.527 | 0.1851 | 0.8 |
| 92 | 18.86 | 8.2 | 0.690 | 0.1707 | 1.6 |
| 93 | 19.06 | 8.1 | 0.817 | 0.3423 | 1.6 |
| 94 | 19.21 | 8.0 | 0.888 | 0.4295 | 1.5 |
| 95 | 19.37 | 7.9 | 1.096 | 0.5369 | 1.8 |
| 96 | 19.62 | 7.8 | 1.433 | 0.3372 | 4.5 |
| 97 | 20.36 | 7.4 | 2.708 | 0.1641 | 23.6 |
| 98 | 21.17 | 6.9 | 1.770 | 0.0432 | 29.8 |
| 99 | 21.62 | 6.7 | 0.706 | 0.0372 | 5.6 |

The heat capacity comes to 1.39 MJ/(m³ K), and the last column to 1.03 W/(m K). The mean mode moves at 0.74 km/s and has a width of 0.28 THz, against a mean spacing between branches of 21.85/99 = 0.22 THz. Weighted by the particle conductivity, the median speed is 2.66 km/s, the median lifetime 1.8 ps and the median mean free path 4.8 nm.

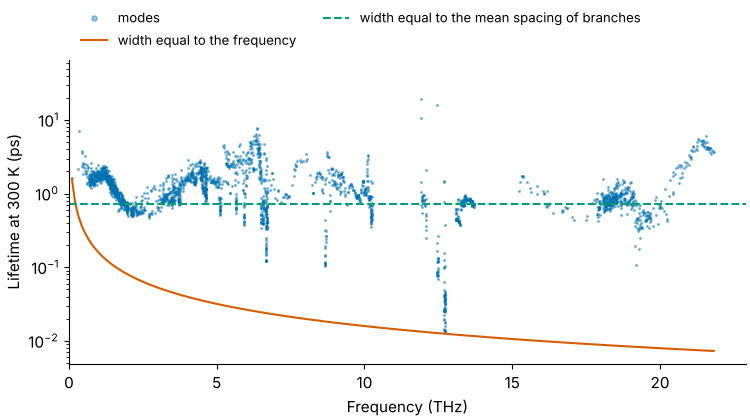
The lifetimes at 300 K of 2,500 modes of S12, picked at random from the mesh's distinct wave vectors. Modes below the dashed line overlap their neighbours, as do some above it where branches crowd. Below the solid line a mode would hardly oscillate, and none of those drawn lies there. The short lifetimes in flat branches from 6.7 THz up are probably artefacts of the rule for isotopes, which fails there.

#### The conductivity

Conductivities are in W/(m K). x, y and z are the Cartesian axes in which the conventional cell's unit vectors are a = (1.000, 0.000, 0.000), b = (0.158, 0.987, 0.000), c = (0.187, 0.288, 0.939).

| T (K) | xx | yy | zz | yz | xz | xy | Mean as particles | Mean between branches | Mean in total | Width ÷ frequency, capped at 100%, mean by heat capacity |
| --- | --- | --- | --- | --- | --- | --- | --- | --- | --- | --- |
| 50 | 1.212 | 1.314 | 2.019 | −1.137 | 0.932 | −0.572 | 1.373 | 0.142 | 1.515 | 1.3% |
| 100 | 1.298 | 1.716 | 2.964 | −1.910 | 1.537 | −1.059 | 1.707 | 0.286 | 1.993 | 2.1% |
| 150 | 1.198 | 1.629 | 2.835 | −1.836 | 1.473 | −1.029 | 1.530 | 0.357 | 1.887 | 2.7% |
| 200 | 1.093 | 1.488 | 2.574 | −1.653 | 1.324 | −0.929 | 1.325 | 0.393 | 1.718 | 3.3% |
| 300 | 0.939 | 1.266 | 2.149 | −1.347 | 1.076 | −0.759 | 1.029 | 0.422 | 1.451 | 4.5% |
| 400 | 0.832 | 1.110 | 1.846 | −1.127 | 0.900 | −0.637 | 0.834 | 0.429 | 1.263 | 5.7% |
| 500 | 0.754 | 0.996 | 1.625 | −0.965 | 0.771 | −0.547 | 0.697 | 0.429 | 1.125 | 7.0% |
| 600 | 0.696 | 0.911 | 1.459 | −0.843 | 0.674 | −0.480 | 0.596 | 0.426 | 1.022 | 8.3% |
| 750 | 0.634 | 0.819 | 1.277 | −0.708 | 0.568 | −0.405 | 0.488 | 0.422 | 0.910 | 10.2% |
| 900 | 0.591 | 0.755 | 1.149 | −0.611 | 0.491 | −0.352 | 0.413 | 0.419 | 0.832 | 12.1% |

At 300 K the principal values are 0.284, 0.327 and 3.74, and the terms between branches give 29% of the mean. From 300 to 600 K the mean goes as T to the power −0.51, where particles with a classical heat capacity would give −1. The value at 50 K hangs on few modes, and is the least sure.

With the heat capacity C, the mean conductivity gives the diffusivity κ/C, which sets how fast a change of temperature spreads, and the effusivity √(κC), which sets how much heat a surface takes up.

| T (K) | κ (W/(m K)) | C (MJ/(m³ K)) | Diffusivity (mm²/s) | Effusivity (W √s/(m² K)) |
| --- | --- | --- | --- | --- |
| 100 | 1.99 | 0.848 | 2.35 | 1300 |
| 300 | 1.45 | 1.39 | 1.04 | 1420 |
| 600 | 1.02 | 1.57 | 0.650 | 1270 |

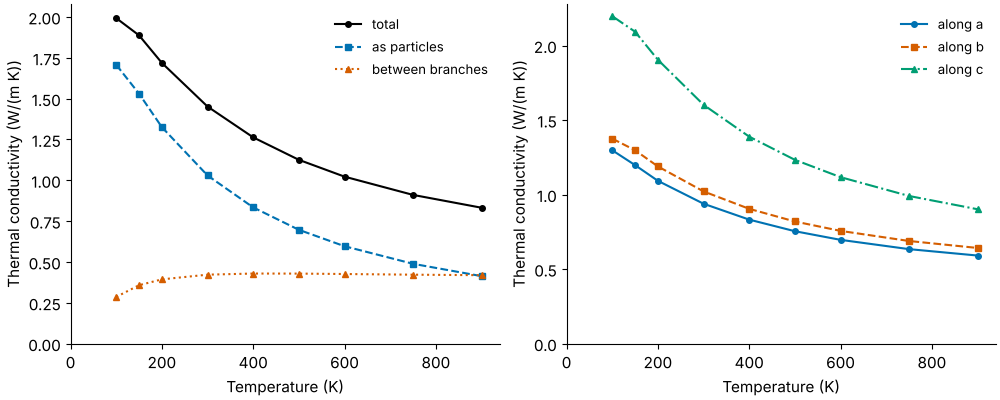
The lattice's thermal conductivity of S12, from the first run (on a mesh, with Lorentzian lines), as the mean over directions with its two parts (left), and in total along the conventional cell's axes (right).

#### Which phonons carry it

| Frequency (THz) | Particle conductivity at 300 K (mW/(m K)) |
| --- | --- |
| 0.00 to 1.09 | 61.2 |
| 1.09 to 2.18 | 18.4 |
| 2.18 to 3.27 | 70.8 |
| 3.27 to 4.36 | 174.1 |
| 4.36 to 5.46 | 165.3 |
| 5.46 to 6.55 | 193.5 |
| 6.55 to 7.64 | 60.8 |
| 7.64 to 8.73 | 77.1 |
| 8.73 to 9.82 | 33.3 |
| 9.82 to 10.91 | 2.5 |
| 10.91 to 12.00 | 0.1 |
| 12.00 to 13.09 | 0.1 |
| 13.09 to 14.18 | 3.3 |
| 14.18 to 15.28 | 0.6 |
| 15.28 to 16.37 | 56.7 |
| 16.37 to 17.46 | 27.8 |
| 17.46 to 18.55 | 12.8 |
| 18.55 to 19.64 | 8.7 |
| 19.64 to 20.73 | 24.6 |
| 20.73 to 21.82 | 37.6 |

| Mean free path up to (nm) | Share of the particle conductivity |
| --- | --- |
| 0.24 | 0.3% |
| 0.48 | 1.3% |
| 0.96 | 5.1% |
| 1.9 | 11.5% |
| 3.9 | 36.0% |
| 7.7 | 84.3% |
| 15 | 99.3% |

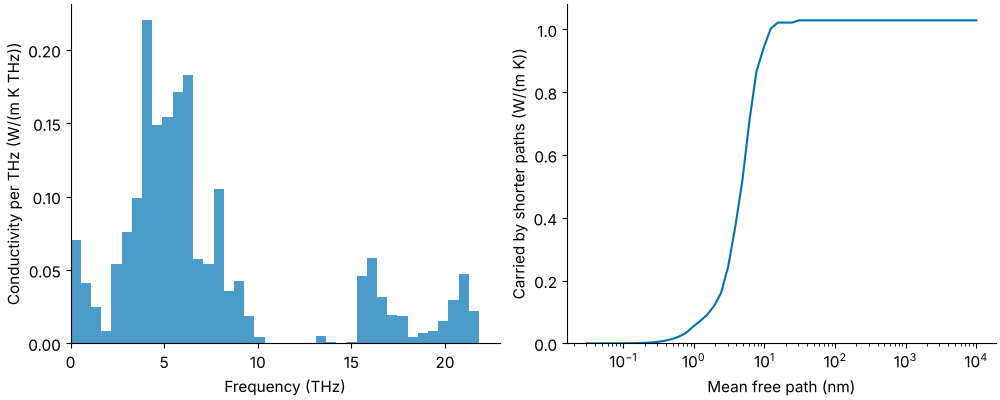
Which phonons of S12 carry the particle part of the conductivity at 300 K, by frequency (left) and accumulated over mean free path (right). Half of it comes from under 5.5 THz, and half from paths shorter than 4.8 nm.

Walls a distance L apart add a rate of about v/L to each mode. This is the mean conductivity with them, taking the terms between branches as unchanged, beside that of an isotopically pure crystal.

| T (K) | Large crystal | L = 10 nm | L = 30 nm | L = 100 nm | L = 1,000 nm | No isotopes |
| --- | --- | --- | --- | --- | --- | --- |
| 100 | 1.99 | 1.03 | 1.43 | 1.76 | 1.96 | 2.31 |
| 300 | 1.45 | 1.12 | 1.30 | 1.40 | 1.45 | 1.53 |
| 600 | 1.02 | 0.905 | 0.976 | 1.01 | 1.02 | 1.05 |

#### Convergence

At 300 K, as means over directions in W/(m K):

| Run | Wave vectors | Range of the constants (Å) | As particles | Between branches | Total |
| --- | --- | --- | --- | --- | --- |
| Main | 160 | 6.25 | 1.029 | 0.422 | 1.451 |
| Coarser mesh | 54 | 6.25 | 0.911 | 0.515 | 1.426 |
| Coarser mesh and shorter range | 54 | 5.13 | 0.901 | 0.512 | 1.412 |

The runs' differences give an error bar on the mean at 300 K. Where the finer mesh gives more, what a mesh misses is taken to go as its spacing.

| Source | Arithmetic | Change (W/(m K)) |
| --- | --- | --- |
| Mesh, carried on to an endless one | (1.451 − 1.426)/(∛(160/54) − 1) | 0.057 |
| Range of the constants | 1.412 − 1.426 | −0.014 |

The root of the sum of their squares is 0.059 W/(m K).

A finite mesh misses the longest sound waves, and relaxation times treat collisions that keep the crystal momentum as if they resisted the flow. Both tend to make the value too low, and leaving out four-phonon scattering and defects makes it too high.

### The polymorph's values

At 300 K the mean is 1.45 ± 0.06 W/(m K). That bar is the mean's alone, and covers the mesh and the range of the third-order constants, but those constants weren't tested against DFT for S12. It doesn't cover the harmonic supercell's size, four-phonon scattering, the shift of frequencies with temperature or defects, which may matter more.

At 300 K S12 conducts 0.938, 1.02 and 1.60 W/(m K) along its conventional axes a, b and c. Half of its particle part comes from mean free paths under 4.8 nm, and grains of 30 nm would bring the mean down to 1.30 W/(m K).

The formula for the coherence counts beating within one layer, chain or molecular unit as flow, even where no force joins that unit to the next. So it can overstate the conductivity across weak bonds, and with it the mean, which the bar doesn't cover. With the force constants interpolated between the supercell's own wave vectors, S12 has imaginary modes down to 0.24i THz, which are left out of any sum that meets them. At q = (−1/18, −1/18, 1/9) in the conventional cell's reciprocal axes, interpolation gives 0.24i THz, and a supercell that holds that wave vector gives 0.21 THz. So that mode is an artefact of the interpolation. In S12 65% of the rms force at 600 K isn't harmonic, so its values at that temperature and above are rough. For Cl in S12 46% of the rms force isn't harmonic at 300 K, so that element's motion is rough from there. No separate long-range electric term is added to the phonons, so the splitting of longitudinal from transverse optical modes is missing at Γ and rough near it. The values are for a perfect crystal, and assume that the phase survives at each temperature.



Further known sources of error: the Lorentzian lines, which overstate the terms between branches.

## Inelastic neutron scattering of polymorph S12

The phonons here are calculated in the learned interatomic potential that was used for the structure search.

A neutron that creates a phonon loses that phonon's energy, so the scattering at each momentum transfer Q maps the spectrum. For one mode of angular frequency ω and eigenvector e, the strength is |Σ b·exp(−Q·U·Q/2)·(Q·e)/√m|²·(n + 1)·ħ/(2ω). Σ runs over the primitive cell's N atoms, b is the natural element's coherent scattering length in pymatgen's table, U the atom's mean square displacement, m its mass and n the mode's occupation. The dynamical matrix is taken at Q with the atoms' positions in its phases, so e already holds the phase factor through which the atoms interfere. S(Q, E) is the sum of the strengths in an energy bin, averaged over the directions of Q, and divided by N and by the bin's width. Modes under 0.1 THz are left out.

### Polymorph S12

The phonons are the learned potential's, from a supercell of 1584 atoms. In each of 40 shells of Q, 0.25 1/Å thick, 100 vectors were drawn at random. The table gives S(Q, E) in thousandths of fm² per meV and atom, averaged over ranges of Q in 1/Å. Empty rows are skipped. Below the optical modes the scattering comes from few of the vectors, and is the least sure. Warming fills the low modes, but its thermal factor also weakens every one-phonon line, so the warm spectrum can lie under the cold one at high energies.

| Energy (meV) | 20 K, Q 0 to 2 | 20 K, Q 2 to 4 | 20 K, Q 4 to 6 | 20 K, Q 6 to 8 | 20 K, Q 8 to 10 | 300 K, Q 2 to 10 |
| --- | --- | --- | --- | --- | --- | --- |
| 0.0 to 2.3 | 15.1 | 170.3 | 256.4 | 567.6 | 932.4 | 851.0 |
| 2.3 to 4.7 | 56.0 | 491.1 | 1066.8 | 1913.0 | 2405.7 | 1503.3 |
| 4.7 to 7.0 | 52.5 | 407.3 | 959.5 | 1702.8 | 2119.6 | 963.4 |
| 7.0 to 9.4 | 24.2 | 164.2 | 388.3 | 674.3 | 893.5 | 338.7 |
| 9.4 to 11.7 | 3.5 | 31.7 | 70.7 | 121.8 | 192.8 | 62.5 |
| 11.7 to 14.1 | 5.5 | 53.1 | 116.5 | 215.1 | 265.7 | 86.0 |
| 14.1 to 16.4 | 7.0 | 73.1 | 164.2 | 298.6 | 397.9 | 109.0 |
| 16.4 to 18.8 | 8.7 | 65.4 | 153.0 | 275.8 | 321.9 | 76.0 |
| 18.8 to 21.1 | 6.0 | 48.3 | 113.8 | 195.6 | 248.0 | 48.6 |
| 21.1 to 23.5 | 3.1 | 35.1 | 68.3 | 129.3 | 171.5 | 36.6 |
| 23.5 to 25.8 | 3.3 | 34.5 | 72.7 | 135.1 | 183.5 | 37.6 |
| 25.8 to 28.2 | 6.9 | 66.2 | 147.5 | 260.1 | 342.5 | 53.7 |
| 28.2 to 30.5 | 0.4 | 3.6 | 7.2 | 17.4 | 22.3 | 4.7 |
| 30.5 to 32.9 | 0.5 | 3.7 | 10.9 | 19.7 | 25.3 | 5.3 |
| 32.9 to 35.2 | 0.7 | 5.2 | 10.3 | 18.9 | 25.2 | 5.3 |
| 35.2 to 37.6 | 2.1 | 13.9 | 29.5 | 57.9 | 73.8 | 12.5 |
| 37.6 to 39.9 | 1.4 | 9.4 | 19.7 | 39.0 | 50.5 | 9.1 |
| 39.9 to 42.3 | 3.4 | 16.0 | 43.2 | 70.0 | 99.1 | 17.1 |
| 42.3 to 44.6 | 0.8 | 3.5 | 9.0 | 16.6 | 18.2 | 3.4 |
| 47.0 to 49.3 | 0.1 | 0.3 | 0.8 | 1.8 | 2.4 | 0.2 |
| 49.3 to 51.7 | 1.2 | 5.4 | 16.3 | 24.3 | 33.8 | 3.9 |
| 51.7 to 54.0 | 1.8 | 7.8 | 19.0 | 30.4 | 39.3 | 3.8 |
| 54.0 to 56.4 | 7.3 | 35.0 | 104.7 | 160.7 | 221.1 | 38.4 |
| 56.4 to 58.7 | 2.2 | 10.2 | 30.5 | 41.8 | 57.0 | 10.4 |
| 61.1 to 63.4 | 0.0 | 1.9 | 5.0 | 4.2 | 8.6 | 1.9 |
| 63.4 to 65.8 | 0.0 | 4.6 | 7.8 | 12.1 | 23.9 | 4.2 |
| 65.8 to 68.1 | 0.0 | 3.0 | 6.8 | 12.1 | 12.0 | 3.2 |
| 68.1 to 70.5 | 0.1 | 2.8 | 4.6 | 8.6 | 14.3 | 2.7 |
| 70.5 to 72.8 | 0.1 | 2.9 | 7.3 | 7.7 | 14.4 | 2.9 |
| 72.8 to 75.2 | 1.4 | 9.8 | 26.5 | 38.0 | 55.8 | 9.1 |
| 75.2 to 77.5 | 3.5 | 19.7 | 53.8 | 80.0 | 115.8 | 17.5 |
| 77.5 to 79.9 | 2.4 | 14.8 | 37.5 | 56.0 | 76.4 | 13.0 |
| 79.9 to 82.2 | 1.7 | 8.9 | 25.2 | 31.9 | 49.0 | 8.9 |
| 82.2 to 84.6 | 0.8 | 3.3 | 9.8 | 14.4 | 22.3 | 4.5 |
| 84.6 to 86.9 | 0.7 | 3.1 | 9.7 | 17.6 | 24.2 | 4.8 |
| 86.9 to 89.3 | 2.3 | 5.3 | 16.9 | 26.3 | 46.2 | 8.1 |
| 89.3 to 91.6 | 1.2 | 2.6 | 6.2 | 13.7 | 17.4 | 3.3 |

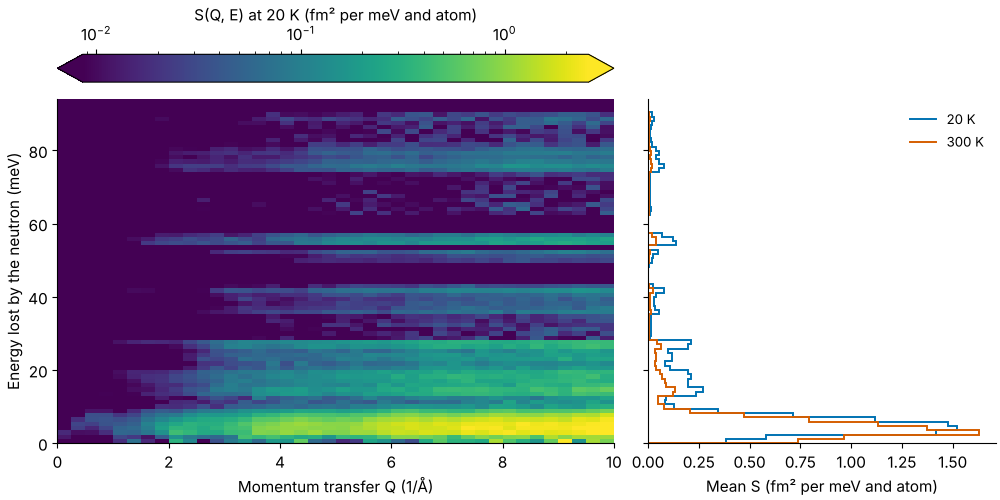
The coherent one-phonon scattering by a powder of S12 at 20 K (left, on a logarithmic scale), and its mean over Q from 2 to 10 1/Å at two temperatures (right). The speckle comes from sampling 100 vectors in each shell of Q.

These are the peaks of the mean spectrum at 20 K. A peak is a bin, 1.17 meV wide, that stands over three combined standard errors above the dip between it and any higher one. The search starts after the first bin that lies wholly above 0.1 THz, and at most the ten highest are listed.

| Energy (meV) | THz | S (fm² per meV and atom) | Standard error of S over ten batches of directions |
| --- | --- | --- | --- |
| 4.1 | 0.99 | 1.5198 | ±0.0234 |
| 14.7 | 3.55 | 0.2711 | ±0.0079 |
| 22.9 | 5.54 | 0.1196 | ±0.0019 |
| 27.6 | 6.67 | 0.2129 | ±0.0022 |
| 35.8 | 8.66 | 0.0514 | ±0.0020 |
| 41.7 | 10.08 | 0.0774 | ±0.0015 |
| 52.3 | 12.64 | 0.0483 | ±0.0007 |
| 54.6 | 13.21 | 0.1361 | ±0.0031 |
| 75.8 | 18.32 | 0.0807 | ±0.0014 |
| 79.3 | 19.17 | 0.0527 | ±0.0014 |

### Limits

As a test, six supercells were drawn from the harmonic phonons' own distribution of displacements, with zero-point motion. This is the rms force that the harmonic constants miss in them, as a share of the whole, at the first of 100, 300 and 600 K where it passes 40%. The test's supercell is smaller than the phonons', and has harmonic constants of its own. A large share need not shift an element's mean frequency much.

| T (K) | All atoms of S12 | Be | Si | Cl | Se |
| --- | --- | --- | --- | --- | --- |
| 300 | 40% | 29% | 30% | 46% | 33% |
| 600 | 65% | 38% | 47% | 73% | 61% |

The bars cover the sampling alone. Incoherent scattering, absorption, scattering by several phonons and the modes' widths are left out, as is which Q and E an instrument can reach. With the force constants interpolated between the supercell's own wave vectors, S12 has imaginary modes down to 0.24i THz, which are left out of any sum that meets them. At q = (−1/18, −1/18, 1/9) in the conventional cell's reciprocal axes, interpolation gives 0.24i THz, and a supercell that holds that wave vector gives 0.21 THz. So that mode is an artefact of the interpolation. In S12 65% of the rms force at 600 K isn't harmonic, so its values at that temperature and above are rough. For Cl in S12 46% of the rms force isn't harmonic at 300 K, so that element's motion is rough from there. No separate long-range electric term is added to the phonons, so the splitting of longitudinal from transverse optical modes is missing at Γ and rough near it.

## Powder patterns and thermal motion of polymorph S12

DFT here is VASP in r²SCAN+rVV10.

The phonons here are calculated in the learned interatomic potential that was used for the structure search.

A powder pattern is how a laboratory would recognise the phase. The lines' places follow from the cell by Bragg's law, λ = 2d sin θ, and their strengths from the structure factor F = Σ f·exp(−2π² g·U·g)·exp(2πi g·r), summed over the atoms. Here g is the reciprocal vector of length 1/d, r an atom's place, U its tensor of mean square displacements, and f its scattering strength. For X-rays f starts at the atomic number and falls with sin θ/λ, and for neutrons it's a fixed length, which doesn't grow with the atomic number. Both come from standard tables for neutral, natural atoms. The wavelength is set to λ = 1.5406 Å (copper Kα₁) throughout.

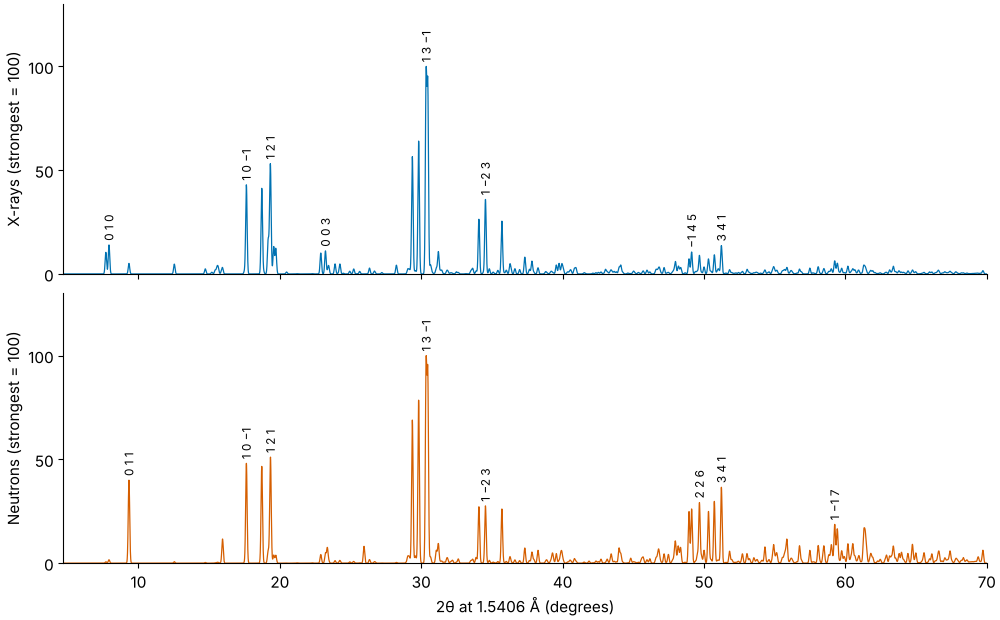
The calculated powder pattern of S12, for X-rays (top) and neutrons (bottom). Lines are given a full width of 0.12°, and some strong peaks are labelled, in the conventional cell of S12, by the reflection that adds the most at their top.

### Polymorph S12

DFT's static cell, in P1, has a = 6.158, b = 11.802 and c = 12.204 Å, with α = 72.0°, β = 79.1° and γ = 80.7°. No thermal expansion could be calculated for it, so that cell is used, and a warm sample's lines would shift.

#### Thermal motion

An atom of mass m has U = Σ E·e·e*/(m·ω²), averaged over the mesh's wave vectors and summed over the branches, where E is a mode's energy with its zero-point part and e the atom's part of its eigenvector. These come from the learned potential's harmonic phonons, on a mesh of 12×6×6. A finite mesh misses a little of the longest waves' motion. At 300 K the distinct sites have the following, in Å², with B = 8π²U for the mean.

| Element and Wyckoff letter | x | y | z | Least U | Middle | Greatest | Mean U | B |
| --- | --- | --- | --- | --- | --- | --- | --- | --- |
| Be a | 0.1917 | 0.9387 | 0.0632 | 0.0183 | 0.0324 | 0.0511 | 0.0339 | 2.68 |
| Be a | 0.7052 | 0.4353 | 0.5583 | 0.0188 | 0.0344 | 0.0430 | 0.0321 | 2.53 |
| Be a | 0.5270 | 0.6089 | 0.3996 | 0.0187 | 0.0335 | 0.0410 | 0.0311 | 2.45 |
| Be a | 0.0408 | 0.1023 | 0.8906 | 0.0185 | 0.0336 | 0.0516 | 0.0346 | 2.73 |
| Be a | 0.8799 | 0.2659 | 0.7202 | 0.0188 | 0.0338 | 0.0418 | 0.0315 | 2.48 |
| Be a | 0.3527 | 0.7761 | 0.2346 | 0.0186 | 0.0330 | 0.0416 | 0.0311 | 2.45 |
| Si a | 0.5174 | 0.1293 | 0.3721 | 0.0358 | 0.0426 | 0.0566 | 0.0450 | 3.55 |
| Si a | 0.8825 | 0.7701 | 0.7232 | 0.0301 | 0.0366 | 0.0489 | 0.0386 | 3.04 |
| Cl a | 0.9147 | 0.9492 | 0.9926 | 0.0241 | 0.0264 | 0.0763 | 0.0422 | 3.34 |
| Cl a | 0.7437 | 0.4633 | 0.3844 | 0.0252 | 0.0347 | 0.0527 | 0.0375 | 2.96 |
| Cl a | 0.9811 | 0.3422 | 0.1140 | 0.0331 | 0.0589 | 0.0932 | 0.0617 | 4.87 |
| Cl a | 0.3183 | 0.0915 | 0.9610 | 0.0234 | 0.0264 | 0.0898 | 0.0465 | 3.67 |
| Cl a | 0.9144 | 0.6269 | 0.1070 | 0.0289 | 0.0529 | 0.0840 | 0.0552 | 4.36 |
| Cl a | 0.5598 | 0.1305 | 0.2030 | 0.0432 | 0.0801 | 0.1680 | 0.0971 | 7.67 |
| Cl a | 0.4202 | 0.4827 | 0.0839 | 0.0367 | 0.0596 | 0.0663 | 0.0542 | 4.28 |
| Cl a | 0.1328 | 0.9241 | 0.2364 | 0.0281 | 0.0389 | 0.0521 | 0.0397 | 3.13 |
| Cl a | 0.2405 | 0.6192 | 0.3359 | 0.0234 | 0.0267 | 0.0663 | 0.0388 | 3.06 |
| Cl a | 0.0977 | 0.1173 | 0.7170 | 0.0289 | 0.0374 | 0.0540 | 0.0401 | 3.17 |
| Cl a | 0.3819 | 0.9805 | 0.4758 | 0.0440 | 0.0683 | 0.0791 | 0.0638 | 5.04 |
| Cl a | 0.6295 | 0.7705 | 0.3048 | 0.0256 | 0.0266 | 0.0501 | 0.0341 | 2.69 |
| Cl a | 0.3121 | 0.2759 | 0.3926 | 0.0480 | 0.0598 | 0.1029 | 0.0702 | 5.55 |
| Cl a | 0.9426 | 0.7787 | 0.5526 | 0.0372 | 0.0775 | 0.0919 | 0.0688 | 5.44 |
| Cl a | 0.8178 | 0.1313 | 0.4152 | 0.0383 | 0.0718 | 0.1371 | 0.0824 | 6.51 |
| Cl a | 0.4898 | 0.5814 | 0.5739 | 0.0241 | 0.0355 | 0.0516 | 0.0371 | 2.93 |
| Cl a | 0.5992 | 0.2742 | 0.6524 | 0.0253 | 0.0273 | 0.0546 | 0.0357 | 2.82 |
| Cl a | 0.4088 | 0.7916 | 0.0615 | 0.0250 | 0.0374 | 0.0462 | 0.0362 | 2.86 |
| Cl a | 0.7458 | 0.6171 | 0.8160 | 0.0339 | 0.0524 | 0.0875 | 0.0579 | 4.57 |
| Cl a | 0.9942 | 0.4226 | 0.6204 | 0.0247 | 0.0273 | 0.0694 | 0.0405 | 3.19 |
| Cl a | 0.6719 | 0.9132 | 0.7471 | 0.0458 | 0.0591 | 0.0886 | 0.0645 | 5.09 |
| Cl a | 0.3160 | 0.4089 | 0.8612 | 0.0304 | 0.0553 | 0.0744 | 0.0534 | 4.21 |
| Cl a | 0.1733 | 0.7672 | 0.7801 | 0.0298 | 0.0697 | 0.0838 | 0.0611 | 4.82 |
| Cl a | 0.8252 | 0.2498 | 0.8928 | 0.0266 | 0.0373 | 0.0505 | 0.0381 | 3.01 |
| Se a | 0.1293 | 0.5008 | 0.0025 | 0.0263 | 0.0272 | 0.0501 | 0.0345 | 2.73 |

| T (K) | Mean U of Be | Mean U of Si | Mean U of Cl | Mean U of Se |
| --- | --- | --- | --- | --- |
| 0 | 0.0058 | 0.0040 | 0.0055 | 0.0029 |
| 100 | 0.0131 | 0.0147 | 0.0183 | 0.0119 |
| 200 | 0.0225 | 0.0282 | 0.0352 | 0.0232 |
| 300 | 0.0324 | 0.0418 | 0.0524 | 0.0345 |
| 400 | 0.0424 | 0.0555 | 0.0696 | 0.0460 |
| 600 | 0.0628 | 0.0829 | 0.1042 | 0.0688 |
| 900 | 0.0935 | 0.1242 | 0.1561 | 0.1032 |

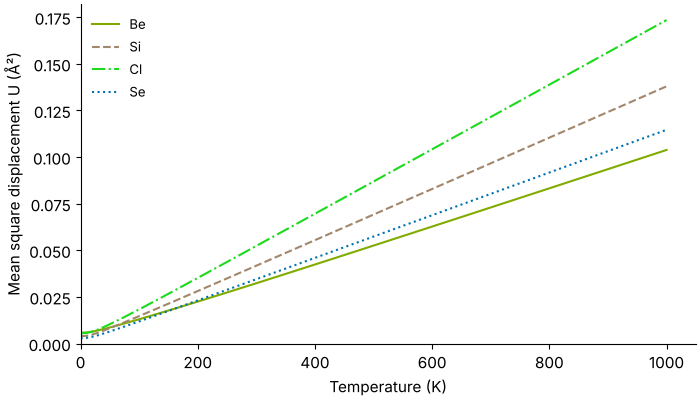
The harmonic mean square displacement along one direction in S12, averaged over directions and over each element's atoms. What remains at 0 K is zero-point motion.

#### The strongest X-ray line, worked through

For 1 3 −1, d = 2.9433 Å, so 2θ = 30.34° and sin θ/λ = 0.1699 per Å. Each element's sum is over its atoms in the calculated cell of 33, and holds their phases and thermal factors.

| Element | f (electrons) | Sum, real part | Imaginary part |
| --- | --- | --- | --- |
| Be | 2.28 | 0.000 | 0.000 |
| Si | 10.29 | −1.794 | −0.014 |
| Cl | 12.94 | −2.842 | −19.548 |
| Se | 28.26 | −0.631 | −0.665 |

Adding f times each sum gives |F| = 281.5 electrons. The line's strength is |F|² times the number of equivalent reflections, 2, times the Lorentz and polarisation factor (1 + cos²2θ)/(sin²θ·cos θ) = 26.4. Neutrons have the same form without the factor 1 + cos²2θ.

#### Lines

From 2θ = 3.1° to 70°, 225 distinct reflections reach 1% of the strongest for X-rays or for neutrons. These are the 150 strongest. Reflections that overlap are listed apart.

| h k l | d (Å) | 2θ (°) | Equivalents | X-ray F (electrons) | X-ray strength (strongest = 100) | Neutron F (fm) | Neutron strength (strongest = 100) |
| --- | --- | --- | --- | --- | --- | --- | --- |
| 0 0 1 | 11.4801 | 7.69 | 2 | 23.0 | 11.1 | 4.3 | 0.7 |
| 0 1 0 | 11.1587 | 7.92 | 2 | 27.4 | 15.0 | 7.0 | 1.8 |
| 0 1 1 | 9.4718 | 9.33 | 2 | 19.5 | 5.5 | 40.7 | 42.9 |
| 0 1 −1 | 7.0550 | 12.54 | 2 | 25.4 | 5.1 | 7.2 | 0.7 |
| 1 0 0 | 6.0098 | 14.73 | 2 | 21.6 | 2.6 | 5.7 | 0.3 |
| 0 0 2 | 5.7400 | 15.42 | 2 | 19.1 | 1.9 | 4.5 | 0.2 |
| 1 0 1 | 5.6839 | 15.58 | 2 | 21.2 | 2.3 | 5.4 | 0.3 |
| 1 1 1 | 5.6591 | 15.65 | 2 | 22.9 | 2.6 | 5.3 | 0.3 |
| 1 1 0 | 5.5529 | 15.95 | 2 | 24.6 | 2.9 | 37.3 | 12.5 |
| 1 0 −1 | 5.0254 | 17.63 | 2 | 108.2 | 46.0 | 83.7 | 51.6 |
| 0 2 2 | 4.7359 | 18.72 | 2 | 112.8 | 44.2 | 87.4 | 50.0 |
| 1 −1 1 | 4.6253 | 19.17 | 2 | 71.3 | 16.8 | 30.7 | 5.9 |
| 0 1 −2 | 4.5967 | 19.29 | 2 | 74.4 | 18.1 | 32.2 | 6.4 |
| 1 2 1 | 4.5855 | 19.34 | 2 | 116.2 | 43.9 | 90.7 | 50.5 |
| 0 2 −1 | 4.5334 | 19.57 | 2 | 64.9 | 13.4 | 26.1 | 4.1 |
| 1 0 2 | 4.4994 | 19.72 | 2 | 64.7 | 13.1 | 26.2 | 4.1 |
| 1 −2 0 | 3.8812 | 22.90 | 2 | 67.3 | 10.4 | 31.2 | 4.3 |
| 0 0 3 | 3.8267 | 23.23 | 2 | 73.2 | 11.9 | 34.4 | 5.1 |
| −1 1 2 | 3.8054 | 23.36 | 2 | 14.2 | 0.4 | 42.3 | 7.6 |
| 1 −1 2 | 3.7889 | 23.46 | 2 | 38.6 | 3.2 | 14.8 | 0.9 |
| 0 3 0 | 3.7196 | 23.90 | 2 | 49.8 | 5.2 | 17.8 | 1.3 |
| 1 1 3 | 3.6677 | 24.25 | 2 | 49.6 | 5.0 | 17.7 | 1.2 |
| 0 2 −2 | 3.5275 | 25.23 | 2 | 36.2 | 2.4 | 14.1 | 0.7 |
| 1 3 2 | 3.4304 | 25.95 | 2 | 2.9 | 0.0 | 50.0 | 8.7 |
| −1 2 2 | 3.3808 | 26.34 | 2 | 42.2 | 3.0 | 23.4 | 1.9 |
| 0 3 3 | 3.1573 | 28.24 | 2 | 55.5 | 4.5 | 11.3 | 0.4 |
| 1 −2 2 | 3.0717 | 29.05 | 2 | 42.0 | 2.4 | 33.9 | 3.2 |
| 2 1 1 | 3.0617 | 29.14 | 2 | 24.9 | 0.9 | 28.0 | 2.2 |
| 1 −1 3 | 3.0465 | 29.29 | 2 | 37.7 | 1.9 | 24.9 | 1.7 |
| −1 3 1 | 3.0384 | 29.37 | 2 | 210.5 | 59.9 | 163.4 | 73.4 |
| 1 −3 0 | 3.0175 | 29.58 | 2 | 32.9 | 1.4 | 30.5 | 2.5 |
| 0 1 4 | 2.9942 | 29.82 | 2 | 228.8 | 68.6 | 177.3 | 84.0 |
| 1 3 −1 | 2.9433 | 30.34 | 2 | 281.5 | 100.0 | 196.6 | 100.0 |
| 2 1 2 | 2.9320 | 30.46 | 2 | 274.5 | 94.3 | 192.1 | 94.8 |
| 0 2 4 | 2.9142 | 30.65 | 2 | 58.3 | 4.2 | 35.3 | 3.2 |
| −1 2 3 | 2.8771 | 31.06 | 2 | 47.3 | 2.7 | 49.2 | 6.0 |
| −1 3 2 | 2.8631 | 31.21 | 2 | 96.0 | 10.9 | 62.2 | 9.5 |
| 2 0 2 | 2.8419 | 31.45 | 2 | 38.9 | 1.8 | 20.2 | 1.0 |
| 1 −3 1 | 2.8115 | 31.80 | 2 | 34.4 | 1.4 | 27.4 | 1.8 |
| 2 1 −1 | 2.7430 | 32.62 | 2 | 26.7 | 0.8 | 31.2 | 2.2 |
| 2 1 3 | 2.6617 | 33.64 | 2 | 50.8 | 2.6 | 30.1 | 1.9 |
| 1 4 0 | 2.6441 | 33.88 | 2 | 18.5 | 0.3 | 30.9 | 2.0 |
| 1 4 3 | 2.6289 | 34.08 | 2 | 169.5 | 28.2 | 117.4 | 28.7 |
| 1 −2 3 | 2.5946 | 34.54 | 2 | 198.4 | 37.5 | 118.9 | 28.7 |
| −1 3 3 | 2.5749 | 34.81 | 2 | 53.2 | 2.7 | 26.8 | 1.4 |
| 1 −3 2 | 2.5128 | 35.70 | 2 | 58.7 | 3.1 | 26.9 | 1.4 |
| 2 0 −2 | 2.5127 | 35.70 | 2 | 165.3 | 24.2 | 118.0 | 26.6 |
| −2 2 1 | 2.4746 | 36.27 | 2 | 58.4 | 2.9 | 34.1 | 2.2 |
| 1 0 −4 | 2.4516 | 36.62 | 2 | 56.9 | 2.7 | 30.3 | 1.7 |
| −1 4 2 | 2.4074 | 37.32 | 2 | 97.3 | 7.6 | 63.7 | 7.1 |
| 0 2 5 | 2.3763 | 37.83 | 2 | 90.7 | 6.4 | 57.1 | 5.6 |
| 0 3 −3 | 2.3517 | 38.24 | 2 | 35.1 | 0.9 | 42.4 | 3.0 |
| 2 −1 3 | 2.3496 | 38.28 | 2 | 30.8 | 0.7 | 39.3 | 2.6 |
| 2 4 2 | 2.2927 | 39.26 | 2 | 25.9 | 0.5 | 36.1 | 2.1 |
| 1 −4 1 | 2.2912 | 39.29 | 2 | 8.2 | 0.0 | 42.2 | 2.9 |
| 1 5 1 | 2.2767 | 39.55 | 2 | 78.9 | 4.4 | 55.4 | 4.9 |
| 0 4 −2 | 2.2667 | 39.73 | 2 | 58.7 | 2.4 | 23.0 | 0.8 |
| −1 3 4 | 2.2654 | 39.76 | 2 | 60.7 | 2.6 | 4.2 | 0.0 |
| 1 0 5 | 2.2601 | 39.85 | 2 | 12.1 | 0.1 | 47.6 | 3.6 |
| 2 3 4 | 2.2561 | 39.93 | 2 | 74.0 | 3.8 | 51.6 | 4.2 |
| 2 0 4 | 2.2497 | 40.05 | 2 | 58.2 | 2.3 | 25.5 | 1.0 |
| 2 0 −3 | 2.2088 | 40.82 | 2 | 57.0 | 2.1 | 35.2 | 1.9 |
| −2 1 3 | 2.2024 | 40.94 | 2 | 55.6 | 2.0 | 3.1 | 0.0 |
| 1 5 4 | 2.1003 | 43.03 | 2 | 62.8 | 2.3 | 7.3 | 0.1 |
| 0 5 −1 | 2.0819 | 43.43 | 2 | 49.0 | 1.4 | 56.1 | 4.2 |
| 2 1 5 | 2.0571 | 43.98 | 2 | 52.6 | 1.5 | 62.1 | 5.1 |
| −1 4 4 | 2.0565 | 44.00 | 2 | 56.1 | 1.8 | 44.3 | 2.6 |
| 3 1 1 | 2.0519 | 44.10 | 2 | 60.8 | 2.1 | 41.0 | 2.2 |
| 2 3 −2 | 2.0508 | 44.12 | 2 | 67.4 | 2.5 | 45.4 | 2.7 |
| 1 −5 0 | 2.0207 | 44.82 | 2 | 19.9 | 0.2 | 44.9 | 2.6 |
| 1 1 6 | 1.9888 | 45.58 | 2 | 13.4 | 0.1 | 40.7 | 2.1 |
| −1 5 3 | 1.9647 | 46.17 | 2 | 45.9 | 1.1 | 43.4 | 2.3 |
| −2 4 1 | 1.9467 | 46.62 | 2 | 53.2 | 1.4 | 38.7 | 1.8 |
| 0 3 6 | 1.9428 | 46.72 | 2 | 51.9 | 1.3 | 44.3 | 2.3 |
| 2 −4 0 | 1.9406 | 46.77 | 2 | 20.9 | 0.2 | 54.6 | 3.5 |
| 1 1 −5 | 1.9386 | 46.83 | 2 | 50.9 | 1.3 | 41.7 | 2.1 |
| 0 6 1 | 1.9250 | 47.18 | 2 | 75.5 | 2.7 | 62.0 | 4.5 |
| 0 0 6 | 1.9133 | 47.48 | 2 | 31.5 | 0.5 | 61.7 | 4.4 |
| 1 4 −3 | 1.8967 | 47.92 | 2 | 51.1 | 1.2 | 59.8 | 4.1 |
| 3 0 3 | 1.8946 | 47.98 | 2 | 38.7 | 0.7 | 57.3 | 3.7 |
| 2 5 0 | 1.8944 | 47.99 | 2 | 89.2 | 3.6 | 67.5 | 5.2 |
| 3 −1 2 | 1.8883 | 48.15 | 2 | 52.8 | 1.3 | 70.2 | 5.5 |
| 3 3 3 | 1.8864 | 48.20 | 2 | 83.9 | 3.2 | 64.1 | 4.6 |
| 1 3 −4 | 1.8816 | 48.33 | 2 | 69.3 | 2.2 | 79.0 | 7.0 |
| 0 6 0 | 1.8598 | 48.94 | 2 | 133.4 | 7.8 | 156.0 | 26.6 |
| −1 4 5 | 1.8532 | 49.12 | 2 | 159.9 | 11.1 | 159.3 | 27.6 |
| 1 5 −2 | 1.8388 | 49.53 | 2 | 50.9 | 1.1 | 63.1 | 4.3 |
| 2 2 6 | 1.8338 | 49.68 | 2 | 148.4 | 9.3 | 170.5 | 31.0 |
| 3 1 4 | 1.8288 | 49.82 | 2 | 43.8 | 0.8 | 58.0 | 3.6 |
| 3 −2 0 | 1.8226 | 50.00 | 2 | 93.0 | 3.6 | 79.4 | 6.7 |
| 2 3 6 | 1.8134 | 50.27 | 2 | 57.3 | 1.4 | 47.5 | 2.4 |
| 3 −2 1 | 1.8119 | 50.32 | 2 | 127.5 | 6.7 | 154.5 | 24.9 |
| 1 2 −5 | 1.7982 | 50.73 | 2 | 154.4 | 9.6 | 175.2 | 31.6 |
| 3 4 1 | 1.7818 | 51.23 | 2 | 191.1 | 14.4 | 195.9 | 38.9 |
| −1 6 1 | 1.7634 | 51.80 | 2 | 34.6 | 0.5 | 64.4 | 4.1 |
| 1 2 7 | 1.7351 | 52.71 | 2 | 38.1 | 0.5 | 64.3 | 4.0 |
| 1 6 −1 | 1.7256 | 53.03 | 2 | 33.0 | 0.4 | 51.1 | 2.5 |
| 3 2 5 | 1.7106 | 53.53 | 2 | 32.2 | 0.4 | 53.2 | 2.7 |
| 3 −3 0 | 1.6878 | 54.31 | 2 | 75.9 | 2.0 | 94.9 | 8.3 |
| 3 −1 4 | 1.6795 | 54.60 | 2 | 55.3 | 1.0 | 44.1 | 1.8 |
| 1 1 −6 | 1.6705 | 54.92 | 2 | 75.8 | 1.9 | 88.8 | 7.1 |
| 3 5 2 | 1.6658 | 55.09 | 2 | 7.4 | 0.0 | 44.5 | 1.8 |
| −1 4 6 | 1.6642 | 55.15 | 2 | 40.9 | 0.6 | 55.8 | 2.8 |
| 2 −5 1 | 1.6536 | 55.53 | 2 | 60.2 | 1.2 | 53.2 | 2.5 |
| 1 −2 6 | 1.6501 | 55.66 | 2 | 48.4 | 0.8 | 44.4 | 1.7 |
| −2 3 5 | 1.6472 | 55.76 | 2 | 12.3 | 0.0 | 55.0 | 2.7 |
| 0 7 1 | 1.6444 | 55.87 | 2 | 91.2 | 2.7 | 111.0 | 10.9 |
| 2 3 7 | 1.6208 | 56.75 | 2 | 75.8 | 1.8 | 95.9 | 7.9 |
| 0 7 4 | 1.6019 | 57.48 | 2 | 97.0 | 2.9 | 87.8 | 6.5 |
| 1 5 7 | 1.5870 | 58.07 | 2 | 111.3 | 3.7 | 103.3 | 8.9 |
| 0 6 6 | 1.5786 | 58.41 | 2 | 51.1 | 0.8 | 60.1 | 3.0 |
| 2 −5 2 | 1.5768 | 58.49 | 2 | 91.6 | 2.5 | 96.9 | 7.7 |
| 3 −2 4 | 1.5687 | 58.82 | 2 | 46.4 | 0.6 | 52.2 | 2.2 |
| 2 7 2 | 1.5642 | 59.00 | 2 | 91.9 | 2.4 | 103.0 | 8.6 |
| −1 5 6 | 1.5621 | 59.09 | 2 | 9.5 | 0.0 | 50.8 | 2.1 |
| 0 5 −4 | 1.5586 | 59.24 | 2 | 105.1 | 3.1 | 109.2 | 9.6 |
| 1 −1 7 | 1.5582 | 59.25 | 2 | 109.8 | 3.4 | 113.0 | 10.3 |
| 3 5 5 | 1.5547 | 59.40 | 2 | 97.6 | 2.7 | 108.8 | 9.5 |
| 3 −1 5 | 1.5536 | 59.45 | 2 | 110.6 | 3.4 | 112.4 | 10.1 |
| −3 3 3 | 1.5468 | 59.74 | 2 | 95.6 | 2.6 | 87.5 | 6.1 |
| −1 7 2 | 1.5419 | 59.94 | 2 | 30.4 | 0.3 | 48.8 | 1.9 |
| −2 1 6 | 1.5366 | 60.17 | 2 | 114.9 | 3.6 | 108.0 | 9.2 |
| 3 6 3 | 1.5285 | 60.52 | 2 | 93.0 | 2.3 | 108.4 | 9.2 |
| 1 3 8 | 1.5183 | 60.98 | 2 | 37.6 | 0.4 | 55.8 | 2.4 |
| 4 1 0 | 1.5112 | 61.29 | 2 | 87.1 | 2.0 | 101.3 | 7.8 |
| 0 6 −3 | 1.5111 | 61.29 | 2 | 69.3 | 1.3 | 75.6 | 4.4 |
| 4 0 2 | 1.5097 | 61.36 | 2 | 40.7 | 0.4 | 75.4 | 4.3 |
| 3 3 −3 | 1.5087 | 61.40 | 2 | 100.3 | 2.6 | 113.6 | 9.9 |
| 2 4 −4 | 1.5067 | 61.49 | 2 | 55.3 | 0.8 | 88.4 | 5.9 |
| 3 0 6 | 1.4998 | 61.81 | 2 | 51.3 | 0.7 | 57.5 | 2.5 |
| 0 2 8 | 1.4971 | 61.93 | 2 | 78.2 | 1.6 | 57.8 | 2.5 |
| 4 −1 1 | 1.4761 | 62.91 | 2 | 43.7 | 0.5 | 68.3 | 3.4 |
| 2 6 −2 | 1.4717 | 63.12 | 2 | 88.7 | 1.9 | 67.6 | 3.3 |
| 2 3 −5 | 1.4692 | 63.24 | 2 | 37.7 | 0.3 | 58.5 | 2.5 |
| 2 −6 1 | 1.4663 | 63.38 | 2 | 77.1 | 1.5 | 77.7 | 4.4 |
| 4 2 4 | 1.4660 | 63.40 | 2 | 88.6 | 1.9 | 64.9 | 3.1 |
| 4 1 −1 | 1.4630 | 63.54 | 2 | 59.0 | 0.8 | 52.5 | 2.0 |
| −3 3 4 | 1.4577 | 63.80 | 2 | 45.5 | 0.5 | 60.0 | 2.6 |
| 0 8 2 | 1.4544 | 63.96 | 2 | 53.2 | 0.7 | 79.4 | 4.5 |
| 1 0 8 | 1.4453 | 64.41 | 2 | 63.9 | 1.0 | 66.1 | 3.1 |
| 1 8 1 | 1.4391 | 64.72 | 2 | 47.4 | 0.5 | 79.3 | 4.4 |
| −2 4 6 | 1.4386 | 64.75 | 2 | 71.1 | 1.2 | 82.2 | 4.8 |
| 2 4 8 | 1.4340 | 64.98 | 2 | 56.0 | 0.7 | 79.3 | 4.4 |
| 3 4 7 | 1.4227 | 65.56 | 2 | 52.1 | 0.6 | 84.6 | 5.0 |
| 4 −2 0 | 1.4122 | 66.11 | 2 | 42.4 | 0.4 | 74.5 | 3.8 |
| 2 8 3 | 1.4042 | 66.54 | 2 | 61.9 | 0.8 | 54.1 | 2.0 |
| 2 2 −6 | 1.4025 | 66.63 | 2 | 55.9 | 0.7 | 80.1 | 4.3 |
| 4 4 0 | 1.3882 | 67.41 | 2 | 68.0 | 1.0 | 84.5 | 4.8 |
| 4 2 −2 | 1.3715 | 68.34 | 2 | 51.7 | 0.6 | 65.2 | 2.8 |
| −1 6 7 | 1.3475 | 69.73 | 2 | 78.6 | 1.2 | 92.8 | 5.5 |

### Limits

As a test, six supercells were drawn from the harmonic phonons' own distribution of displacements, with zero-point motion. This is the rms force that the harmonic constants miss in them, as a share of the whole, at the first of 100, 300 and 600 K where it passes 40%. The test's supercell is smaller than the phonons', and has harmonic constants of its own. A large share need not shift an element's mean frequency much.

| T (K) | All atoms of S12 | Be | Si | Cl | Se |
| --- | --- | --- | --- | --- | --- |
| 300 | 40% | 29% | 30% | 46% | 33% |
| 600 | 65% | 38% | 47% | 73% | 61% |

Texture, absorption, anomalous scattering and diffuse scattering are left out. No thermal expansion could be calculated for S12, so its cell is the static one, and a warm sample's lines would shift. With the force constants interpolated between the supercell's own wave vectors, S12 has imaginary modes down to 0.24i THz, which are left out of any sum that meets them. At q = (−1/18, −1/18, 1/9) in the conventional cell's reciprocal axes, interpolation gives 0.24i THz, and a supercell that holds that wave vector gives 0.21 THz. So that mode is an artefact of the interpolation. In S12 65% of the rms force at 600 K isn't harmonic, so its values at that temperature and above are rough. For Cl in S12 46% of the rms force isn't harmonic at 300 K, so that element's motion is rough from there. No separate long-range electric term is added to the phonons, so the splitting of longitudinal from transverse optical modes is missing at Γ and rough near it.



Further known sources of error: the form of the fit or interpolation.

## Local structure and the atoms' vibrations of polymorph S12

The phonons here are calculated in the learned interatomic potential that was used for the structure search.

Total scattering and X-ray absorption fine structure see distances between atoms, blurred by vibration. Neighbours tend to move together, so the blur is less than their separate motions would give. For two atoms joined by the unit vector d, the mean square relative displacement is σ² = d·U₁·d + d·U₂·d − 2⟨(d·u₁)(d·u₂)⟩, where U is an atom's own mean square displacement and the last term is summed over all the phonons with their phases.

### Polymorph S12

The phonons are the learned potential's, from a supercell of 1584 atoms and a mesh of 12×6×6 wave vectors. Distances are those of its static structure, with no thermal expansion.

#### Near contacts

Each row is a set of contacts that symmetry makes equal, in the first shell of its two elements. Two elements are listed if their shortest distance is within 1.25 times the larger of their nearest-neighbour distances. A shell ends at the widest gap in their distances that begins within 1.35 times the shortest. σ² is in Å². The last column is the share of the two atoms' separate motion at 300 K that their moving together removes.

| Pair | Length (Å) | In the primitive cell | σ² at 20 K | σ² at 100 K | σ² at 200 K | σ² at 300 K | σ² at 450 K | σ² at 600 K | Correlation |
| --- | --- | --- | --- | --- | --- | --- | --- | --- | --- |
| Be–Cl | 2.006 | 1 | 0.0043 | 0.0043 | 0.0046 | 0.0052 | 0.0064 | 0.0079 | 93% |
| Be–Cl | 2.007 | 1 | 0.0043 | 0.0043 | 0.0046 | 0.0052 | 0.0065 | 0.0080 | 93% |
| Be–Cl | 2.009 | 1 | 0.0043 | 0.0043 | 0.0046 | 0.0052 | 0.0065 | 0.0080 | 92% |
| Be–Cl | 2.014 | 1 | 0.0043 | 0.0044 | 0.0047 | 0.0053 | 0.0067 | 0.0082 | 90% |
| Be–Cl | 2.014 | 1 | 0.0044 | 0.0044 | 0.0047 | 0.0053 | 0.0067 | 0.0082 | 92% |
| Be–Cl | 2.015 | 1 | 0.0043 | 0.0044 | 0.0047 | 0.0053 | 0.0067 | 0.0082 | 91% |
| Be–Cl | 2.016 | 1 | 0.0044 | 0.0044 | 0.0047 | 0.0054 | 0.0067 | 0.0083 | 90% |
| Be–Cl | 2.017 | 1 | 0.0044 | 0.0044 | 0.0047 | 0.0054 | 0.0067 | 0.0083 | 91% |
| Be–Cl | 2.018 | 1 | 0.0044 | 0.0044 | 0.0047 | 0.0054 | 0.0068 | 0.0084 | 91% |
| Be–Cl | 2.018 | 1 | 0.0044 | 0.0044 | 0.0048 | 0.0054 | 0.0068 | 0.0084 | 91% |
| Be–Cl | 2.019 | 1 | 0.0044 | 0.0044 | 0.0048 | 0.0054 | 0.0068 | 0.0084 | 91% |
| Be–Cl | 2.020 | 1 | 0.0044 | 0.0045 | 0.0048 | 0.0055 | 0.0069 | 0.0085 | 90% |
| Be–Cl | 2.020 | 1 | 0.0044 | 0.0045 | 0.0048 | 0.0055 | 0.0069 | 0.0085 | 92% |
| Be–Cl | 2.021 | 1 | 0.0044 | 0.0045 | 0.0048 | 0.0055 | 0.0069 | 0.0086 | 91% |
| Be–Cl | 2.021 | 1 | 0.0044 | 0.0045 | 0.0048 | 0.0055 | 0.0069 | 0.0085 | 90% |
| Be–Cl | 2.021 | 1 | 0.0044 | 0.0045 | 0.0048 | 0.0055 | 0.0069 | 0.0085 | 91% |
| Be–Cl | 2.021 | 1 | 0.0044 | 0.0045 | 0.0048 | 0.0055 | 0.0069 | 0.0085 | 90% |
| Be–Cl | 2.022 | 1 | 0.0045 | 0.0045 | 0.0048 | 0.0055 | 0.0069 | 0.0086 | 90% |
| Be–Cl | 2.023 | 1 | 0.0045 | 0.0045 | 0.0048 | 0.0055 | 0.0070 | 0.0086 | 92% |
| Be–Cl | 2.023 | 1 | 0.0045 | 0.0045 | 0.0048 | 0.0055 | 0.0070 | 0.0086 | 91% |
| Be–Cl | 2.024 | 1 | 0.0045 | 0.0045 | 0.0048 | 0.0056 | 0.0070 | 0.0087 | 92% |
| Be–Cl | 2.025 | 1 | 0.0045 | 0.0045 | 0.0048 | 0.0056 | 0.0070 | 0.0087 | 93% |
| Be–Cl | 2.025 | 1 | 0.0045 | 0.0045 | 0.0049 | 0.0056 | 0.0070 | 0.0087 | 92% |
| Be–Cl | 2.026 | 1 | 0.0045 | 0.0045 | 0.0049 | 0.0056 | 0.0070 | 0.0087 | 93% |
| Si–Cl | 2.009 | 1 | 0.0018 | 0.0018 | 0.0019 | 0.0021 | 0.0025 | 0.0030 | 97% |
| Si–Cl | 2.009 | 1 | 0.0018 | 0.0018 | 0.0019 | 0.0021 | 0.0025 | 0.0031 | 98% |
| Si–Cl | 2.012 | 1 | 0.0018 | 0.0018 | 0.0019 | 0.0021 | 0.0025 | 0.0031 | 98% |
| Si–Cl | 2.014 | 1 | 0.0018 | 0.0018 | 0.0019 | 0.0021 | 0.0026 | 0.0031 | 98% |
| Si–Cl | 2.015 | 1 | 0.0018 | 0.0018 | 0.0019 | 0.0021 | 0.0026 | 0.0031 | 98% |
| Si–Cl | 2.018 | 1 | 0.0018 | 0.0019 | 0.0019 | 0.0021 | 0.0026 | 0.0031 | 98% |
| Si–Cl | 2.022 | 1 | 0.0019 | 0.0019 | 0.0020 | 0.0022 | 0.0026 | 0.0032 | 97% |
| Si–Cl | 2.023 | 1 | 0.0019 | 0.0019 | 0.0020 | 0.0022 | 0.0027 | 0.0032 | 97% |
| Se–Cl | 2.133 | 1 | 0.0017 | 0.0017 | 0.0019 | 0.0023 | 0.0030 | 0.0038 | 97% |
| Se–Cl | 2.138 | 1 | 0.0017 | 0.0017 | 0.0019 | 0.0023 | 0.0031 | 0.0039 | 97% |
| Se–Cl | 2.317 | 1 | 0.0023 | 0.0024 | 0.0030 | 0.0039 | 0.0054 | 0.0070 | 94% |
| Se–Cl | 2.326 | 1 | 0.0023 | 0.0025 | 0.0031 | 0.0040 | 0.0056 | 0.0072 | 94% |

Where a shell is narrow, a measurement sees its thermal σ² and the static variance of its lengths added together. By kind, and split at any gap of over 0.2 Å, these are:

| Pair | Contacts in the primitive cell | Mean length (Å) | Static variance (Å²) | Thermal σ² at 20 K (Å²) | At 300 K | Range of lengths (Å) | Range of σ² at 300 K |
| --- | --- | --- | --- | --- | --- | --- | --- |
| Be–Cl | 24 | 2.019 | 0.0000 | 0.0044 | 0.0054 | 2.006 to 2.026 | 0.0052 to 0.0056 |
| Si–Cl | 8 | 2.015 | 0.0000 | 0.0018 | 0.0021 | 2.009 to 2.023 | 0.0021 to 0.0022 |
| Se–Cl | 4 | 2.228 | 0.0087 | 0.0020 | 0.0031 | 2.133 to 2.326 | 0.0023 to 0.0040 |

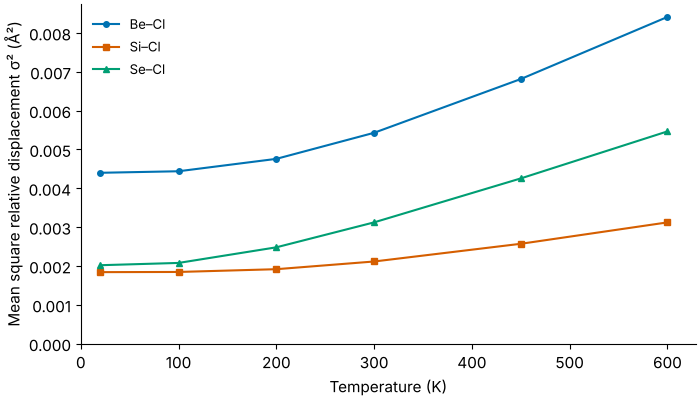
The mean σ² of each kind of near contact in S12. A stiff bond has a small value that rises slowly.

#### Pair distribution

Every pair within 13.5 Å adds a Gaussian of variance σ² at its distance. With ρᵢⱼ(r) the pairs of two elements per Å and per atom, each counted from both of its atoms, ρ the atoms per Å³ and w an element's weight, G(r) = Σ wᵢ·wⱼ·ρᵢⱼ(r)/(⟨w⟩²·r) − 4πr·ρ. Here ρ = 1/25.029. For X-rays w is taken as the atomic number, and for neutrons it is the natural element's scattering length in pymatgen's table. At 300 K, in 1/Å²:

| r (Å) | X-rays | neutrons |
| --- | --- | --- |
| 1.20 | −0.60 | −0.60 |
| 1.30 | −0.65 | −0.65 |
| 1.40 | −0.70 | −0.70 |
| 1.50 | −0.75 | −0.75 |
| 1.60 | −0.80 | −0.80 |
| 1.70 | −0.85 | −0.85 |
| 1.80 | −0.89 | −0.85 |
| 1.90 | −0.50 | 0.18 |
| 2.00 | 2.28 | 3.61 |
| 2.10 | 0.91 | 1.42 |
| 2.20 | −0.44 | −0.71 |
| 2.30 | −0.34 | −0.84 |
| 2.40 | −0.82 | −1.00 |
| 2.50 | −1.21 | −0.96 |
| 2.60 | −1.26 | −0.85 |
| 2.70 | −1.33 | −1.12 |
| 2.80 | −1.38 | −1.35 |
| 2.90 | −1.37 | −1.38 |
| 3.00 | −0.92 | −0.99 |
| 3.10 | 0.02 | −0.16 |
| 3.20 | 0.94 | 0.64 |
| 3.30 | 2.37 | 1.91 |
| 3.40 | 2.34 | 1.87 |
| 3.50 | 1.38 | 1.01 |
| 3.60 | 0.70 | 0.43 |
| 3.70 | 0.52 | 0.32 |
| 3.80 | 0.46 | 0.32 |
| 3.90 | 0.35 | 0.32 |
| 4.00 | 0.25 | 0.47 |
| 4.10 | 0.22 | 0.80 |
| 4.20 | 0.13 | 0.87 |
| 4.30 | −0.12 | 0.39 |
| 4.40 | −0.39 | −0.21 |
| 4.50 | −0.59 | −0.58 |
| 4.60 | −0.69 | −0.78 |
| 4.70 | −0.83 | −0.99 |
| 4.80 | −0.92 | −1.14 |
| 4.90 | −0.86 | −1.12 |
| 5.00 | −0.71 | −0.93 |
| 5.10 | −0.54 | −0.64 |
| 5.20 | −0.45 | −0.42 |
| 5.30 | −0.45 | −0.38 |
| 5.40 | −0.49 | −0.40 |
| 5.50 | −0.48 | −0.37 |
| 5.60 | −0.37 | −0.28 |
| 5.70 | −0.17 | −0.15 |
| 5.80 | 0.17 | 0.11 |
| 5.90 | 0.70 | 0.54 |
| 6.00 | 1.25 | 1.03 |
| 6.10 | 1.51 | 1.28 |
| 6.20 | 1.45 | 1.25 |
| 6.30 | 1.27 | 1.14 |
| 6.40 | 1.06 | 1.03 |
| 6.50 | 0.82 | 0.93 |
| 6.60 | 0.57 | 0.78 |
| 6.70 | 0.31 | 0.50 |
| 6.80 | 0.06 | 0.12 |
| 6.90 | −0.12 | −0.20 |
| 7.00 | −0.21 | −0.34 |
| 7.10 | −0.25 | −0.35 |
| 7.20 | −0.27 | −0.30 |
| 7.30 | −0.30 | −0.26 |
| 7.40 | −0.33 | −0.22 |
| 7.50 | −0.34 | −0.18 |
| 7.60 | −0.33 | −0.13 |
| 7.70 | −0.28 | −0.07 |
| 7.80 | −0.20 | −0.05 |
| 7.90 | −0.12 | −0.06 |
| 8.00 | −0.09 | −0.11 |

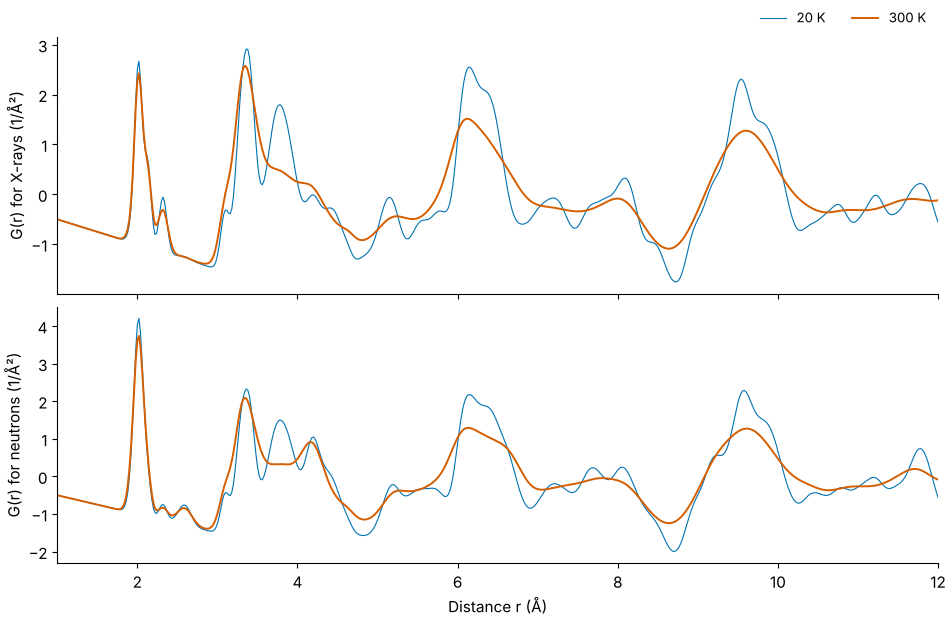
The reduced pair distribution function of S12 at 20 and 300 K, weighted for X-rays and for neutrons. The peaks' widths come from harmonic vibration alone, with no instrument's blur.

#### Kinetic energies and isotopes

An atom's kinetic energy K is half of its share of every mode's energy, and its mean force constant is its mass times its mean square angular frequency. K exceeds the classical 3kT/2 by an amount that, when hot, goes as the force constant over the mass, so among one element's sites the stiffest draws the heavy isotopes most. Modes too soft to count elsewhere are given their classical energy here. For a nominal isotope one unit heavier than the element's mean mass m, whether or not it has one, ln β = (K/kT − 3/2)/(m + 1), to first order in the mass. For the first site below at 300 K that is (58.598/25.852 − 1.5)/(9.01 + 1) = 76.57×10⁻³. Between two phases at equilibrium the difference of their 1000 ln β is the vibrational part of the fractionation, per thousand. In the heaviest elements the nucleus's size matters more.

| Element | Atoms | Nearest neighbour (Å) | K at 20 K (meV) | K at 300 K | K at 600 K | Force constant (N/m) | 1000 ln β at 300 K | At 600 K |
| --- | --- | --- | --- | --- | --- | --- | --- | --- |
| Be | 1 | 2.006 | 48.496 | 58.598 | 88.410 | 161 | 76.57 | 20.97 |
| Be | 1 | 2.009 | 48.142 | 58.339 | 88.257 | 158 | 75.57 | 20.67 |
| Be | 1 | 2.015 | 48.033 | 58.256 | 88.207 | 157 | 75.25 | 20.57 |
| Be | 1 | 2.007 | 48.383 | 58.518 | 88.363 | 160 | 76.26 | 20.88 |
| Be | 1 | 2.014 | 48.056 | 58.277 | 88.220 | 158 | 75.33 | 20.60 |
| Be | 1 | 2.019 | 47.811 | 58.098 | 88.114 | 156 | 74.64 | 20.40 |
| Si | 1 | 2.012 | 42.260 | 55.954 | 86.967 | 434 | 22.84 | 6.26 |
| Si | 1 | 2.009 | 42.134 | 55.844 | 86.901 | 431 | 22.70 | 6.21 |
| Cl | 1 | 2.014 | 17.702 | 42.612 | 79.561 | 115 | 4.07 | 1.06 |
| Cl | 1 | 2.009 | 18.024 | 42.685 | 79.599 | 117 | 4.15 | 1.08 |
| Cl | 1 | 2.138 | 16.212 | 42.248 | 79.353 | 102 | 3.68 | 0.95 |
| Cl | 1 | 2.016 | 17.626 | 42.605 | 79.557 | 114 | 4.06 | 1.06 |
| Cl | 1 | 2.326 | 13.843 | 41.066 | 78.723 | 66 | 2.43 | 0.62 |
| Cl | 1 | 2.018 | 16.485 | 42.966 | 79.783 | 128 | 4.44 | 1.18 |
| Cl | 1 | 2.133 | 16.639 | 42.349 | 79.407 | 105 | 3.79 | 0.98 |
| Cl | 1 | 2.023 | 17.507 | 42.474 | 79.484 | 110 | 3.92 | 1.02 |
| Cl | 1 | 2.019 | 17.646 | 42.571 | 79.538 | 113 | 4.03 | 1.05 |
| Cl | 1 | 2.025 | 17.457 | 42.451 | 79.472 | 109 | 3.90 | 1.02 |
| Cl | 1 | 2.012 | 16.901 | 43.053 | 79.832 | 131 | 4.54 | 1.21 |
| Cl | 1 | 2.021 | 17.750 | 42.540 | 79.520 | 112 | 3.99 | 1.04 |
| Cl | 1 | 2.015 | 16.857 | 43.028 | 79.817 | 130 | 4.51 | 1.20 |
| Cl | 1 | 2.009 | 16.806 | 43.077 | 79.848 | 132 | 4.56 | 1.22 |
| Cl | 1 | 2.014 | 16.703 | 43.028 | 79.818 | 130 | 4.51 | 1.20 |
| Cl | 1 | 2.015 | 17.731 | 42.579 | 79.542 | 113 | 4.03 | 1.05 |
| Cl | 1 | 2.020 | 17.737 | 42.541 | 79.520 | 112 | 3.99 | 1.04 |
| Cl | 1 | 2.006 | 18.124 | 42.713 | 79.614 | 118 | 4.18 | 1.09 |
| Cl | 1 | 2.023 | 17.130 | 42.985 | 79.787 | 128 | 4.47 | 1.18 |
| Cl | 1 | 2.017 | 17.609 | 42.563 | 79.534 | 113 | 4.02 | 1.05 |
| Cl | 1 | 2.009 | 16.922 | 43.072 | 79.843 | 132 | 4.56 | 1.21 |
| Cl | 1 | 2.317 | 13.821 | 41.078 | 78.730 | 66 | 2.44 | 0.62 |
| Cl | 1 | 2.022 | 16.859 | 42.952 | 79.771 | 127 | 4.43 | 1.18 |
| Cl | 1 | 2.007 | 18.237 | 42.770 | 79.645 | 119 | 4.24 | 1.11 |
| Se | 1 | 2.133 | 17.715 | 42.821 | 79.651 | 266 | 1.96 | 0.51 |

### Limits

As a test, six supercells were drawn from the harmonic phonons' own distribution of displacements, with zero-point motion. This is the rms force that the harmonic constants miss in them, as a share of the whole, at the first of 100, 300 and 600 K where it passes 40%. The test's supercell is smaller than the phonons', and has harmonic constants of its own. A large share need not shift an element's mean frequency much.

| T (K) | All atoms of S12 | Be | Si | Cl | Se |
| --- | --- | --- | --- | --- | --- |
| 300 | 40% | 29% | 30% | 46% | 33% |
| 600 | 65% | 38% | 47% | 73% | 61% |

The motion is harmonic, so the peaks are symmetric. These values have no error bar of their own. With the force constants interpolated between the supercell's own wave vectors, S12 has imaginary modes down to 0.24i THz, which are left out of any sum that meets them. At q = (−1/18, −1/18, 1/9) in the conventional cell's reciprocal axes, interpolation gives 0.24i THz, and a supercell that holds that wave vector gives 0.21 THz. So that mode is an artefact of the interpolation. In S12 65% of the rms force at 600 K isn't harmonic, so its values at that temperature and above are rough. For Cl in S12 46% of the rms force isn't harmonic at 300 K, so that element's motion is rough from there. No separate long-range electric term is added to the phonons, so the splitting of longitudinal from transverse optical modes is missing at Γ and rough near it.

## Optical properties of Be6Si2SeCl24 in polymorph S12

It is one ordered structure, in space group P1.

#### Set-up

The cell has 33 atoms, and these vectors in Å, which fix the axes x, y and z and all fractional coordinates: a₁ = (6.1585, 0.0066, 0.0049); a₂ = (1.8924, 11.6488, -0.0247); a₃ = (2.3022, 3.4607, 11.4742). The ground state is that of r²SCAN+rVV10 in VASP, at 600 eV on a 3×2×2 mesh, with 194 valence electrons.

```
       N       E                     dE             d eps       ncg     rms          rms(c)
DAV:   1    -0.242227506651E+03   -0.24223E+03   -0.58799E+00  2296   0.910E+00    0.476E+00
DAV:   2    -0.242195878865E+03    0.31628E-01   -0.27996E-01  2408   0.158E+00    0.301E+00
DAV:   3    -0.242188318067E+03    0.75608E-02   -0.82454E-02  2368   0.896E-01    0.555E-01
DAV:   4    -0.242188265069E+03    0.52997E-04   -0.18074E-02  2456   0.434E-01    0.269E-01
DAV:   5    -0.242187901826E+03    0.36324E-03   -0.31605E-03  2432   0.151E-01    0.169E-01
DAV:   6    -0.242187626924E+03    0.27490E-03   -0.29429E-04  2536   0.641E-02    0.817E-02
DAV:   7    -0.242187404543E+03    0.22238E-03   -0.25405E-04  2656   0.790E-02    0.380E-02
DAV:   8    -0.242187384233E+03    0.20310E-04   -0.31773E-04  2480   0.498E-02    0.289E-02
DAV:   9    -0.242187371983E+03    0.12250E-04   -0.67402E-05  2696   0.291E-02    0.196E-02
DAV:  10    -0.242187362477E+03    0.95060E-05   -0.12863E-05  1776   0.186E-02
   1 F= -.24218736E+03 E0= -.24218736E+03  d E =-.499373E-23
```

Its density was then held while many empty bands were found on other meshes. ε₂ is the sum of the squared dipoles of all the vertical transitions at each energy, integrated by tetrahedra, and ε₁ follows from it by the Kramers–Kronig relation. This treats electrons and holes as independent, so it has no excitons, no local fields and no transitions that need a phonon. These are the optical run's main settings.

```
ENCUT = 600
NBANDS = 331
ISMEAR = -5
SIGMA = 0.03
METAGGA = R2SCAN
LUSE_VDW = True
BPARAM = 11.95
CPARAM = 0.0093
ICHARG = 11
LOPTICS = True
OMEGAMAX = 120
NEDOS = 12001
CSHIFT = 1e-06
```

#### Convergence

On the 4×2×2 mesh VASP's real part begins with the static tensor:

```
  frequency dependent      REAL DIELECTRIC FUNCTION (independent particle, no local field effects) density-density
     E(ev)        X           Y           Z          XY          YZ          ZX
    0.000000    3.095332    3.217922    3.159617   -0.081643    0.148321   -0.071271
```

On the 5×3×3 mesh VASP's real part begins with the static tensor:

```
  frequency dependent      REAL DIELECTRIC FUNCTION (independent particle, no local field effects) density-density
     E(ev)        X           Y           Z          XY          YZ          ZX
    0.000000    3.117541    3.229581    3.174673   -0.079440    0.146323   -0.063894
```

| Mesh | Distinct points | Bands | Complete to (eV) | Least direct gap (eV) | ε₁(0) along x | Along y | Along z | Mean |
| --- | --- | --- | --- | --- | --- | --- | --- | --- |
| 4×2×2 | 12 | 336 | 24.27 | 2.744 | 3.095 | 3.218 | 3.160 | 3.158 |
| 5×3×3 | 23 | 336 | 24.3 | 2.751 | 3.118 | 3.230 | 3.175 | 3.174 |

A run is complete up to its top band's lowest level, measured from the valence top. VASP rounds the number of bands up to suit its processors, so two meshes can have unlike numbers. The finer mesh is the one used from here on. As a check, the static limit was also summed directly from the dipoles at the mesh's points, as ε = 1 + (8π e²/V) Σ w r²/ΔE, where r² is the squared dipole as a mean over x, y and z, with e² = 14.400 eV Å, V = 823.43 Å³ and w each point's weight with its spins. That gives 3.159, against 3.174 from VASP. Up to 22 eV, where both runs are complete, this sum is 3.130 on the coarser mesh and 3.130 on the finer. The table shows how this sum and the oscillator strengths build up with the transitions' energy.

| Up to (eV) | ε₁(0) so far | Electrons' worth of strength |
| --- | --- | --- |
| 3 | 1.018 | 0.09 |
| 4 | 1.074 | 0.48 |
| 5 | 1.286 | 2.96 |
| 6 | 1.335 | 3.80 |
| 7 | 1.359 | 4.40 |
| 8 | 1.445 | 7.48 |
| 9 | 1.646 | 16.13 |
| 10 | 1.898 | 29.73 |
| 12 | 2.528 | 75.12 |
| 14 | 2.819 | 103.89 |
| 16 | 2.974 | 124.43 |
| 18 | 3.052 | 137.75 |
| 20 | 3.098 | 147.59 |
| 22 | 3.130 | 155.90 |
| 24 | 3.146 | 161.02 |
| 26 | 3.155 | 164.24 |
| 28 | 3.158 | 165.55 |
| 30 | 3.158 | 165.84 |
| all | 3.159 | 166.46 |

A complete set of bands would give about the cell's 194 electrons, so 28 are missing, all in transitions above 24.3 eV. One electron's strength at the energy ΔE adds (4π e² ħ²/mV)/ΔE² = 1.67 eV²/ΔE² to the static permittivity. So the permittivity here is too low, by at most 28 × 1.67/24.3² = 0.08, and by less as far as those transitions lie higher.

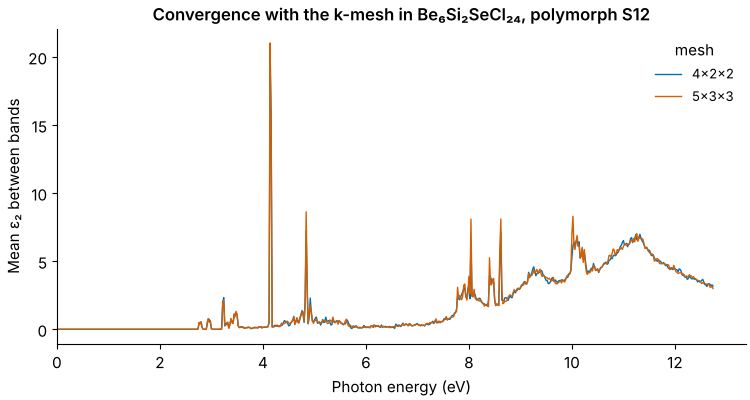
The mean ε₂ of transitions between bands on each k-mesh, as calculated, with no shift and no further smoothing.

#### The gap

The band edges were sought on the finer mesh and in a further run at the held density, at Γ and at the band edges' own points. These are VASP's levels in eV round the gap, where the edges and the least direct gap lie.

```
 k-point     2 :       0.0000    0.5000    0.5000
  band No.  band energies     occupation
     96      -0.4516      2.00000
     97      -0.0181      2.00000
     98       2.7885      0.00000
     99       2.8956      0.00000
 k-point     3 :       0.5000    0.5000    0.5000
  band No.  band energies     occupation
     96      -0.4865      2.00000
     97      -0.0449      2.00000
     98       2.7145      0.00000
     99       2.9531      0.00000
 k-point     1 :       0.4000    0.0000    0.0000
  band No.  band energies     occupation
     96      -0.5080      2.00000
     97      -0.0257      2.00000
     98       2.7256      0.00000
     99       2.9493      0.00000
```

So r²SCAN+rVV10 has the valence top at (0, 0.5, 0.5) and the conduction bottom at (0.5, 0.5, 0.5), and its gap is 2.7145 − (-0.0181) = 2.733 eV. The least direct gap is 2.751 eV, at (0.4, 0, 0).

A semilocal functional tends to make gaps too narrow, so the levels were calculated again in the hybrid HSE06. A gap needs fewer k-points than a spectrum does. It was run at 500 eV on a 3×2×2 mesh, with the band edges' own points added at no weight where the mesh lacks them. r²SCAN was run first with the same settings and no rVV10, to give the starting orbitals and a gap to compare with.

```
 k-point     7 :       0.0000    0.5000    0.5000
  band No.  band energies     occupation
     96      -0.4468      2.00000
     97      -0.0133      2.00000
     98       2.7984      0.00000
     99       2.9060      0.00000
 k-point     9 :       0.5000    0.5000    0.5000
  band No.  band energies     occupation
     96      -0.4813      2.00000
     97      -0.0399      2.00000
     98       2.7259      0.00000
     99       2.9634      0.00000
```

Its gap is 2.7259 − (-0.0133) = 2.739 eV, and its least direct gap among these few points 2.766 eV. The hybrid then took these settings and cycles.

```
ENCUT = 500
NBANDS = 104
GGA = PE
LHFCALC = True
HFSCREEN = 0.20787
PRECFOCK = Fast
```

```
       N       E                     dE             d eps       ncg     rms          rms(c)
DAV:   1    -0.144485811319E+03   -0.14449E+03   -0.28154E+00  1872   0.827E+00    0.338E+00
DAV:   2    -0.144509135319E+03   -0.23324E-01   -0.15966E-01  2064   0.135E+00    0.334E+00
DAV:   3    -0.144503176084E+03    0.59592E-02   -0.10544E-02  2144   0.361E-01    0.262E+00
DAV:   4    -0.144500464905E+03    0.27112E-02   -0.54655E-03  1944   0.203E-01    0.200E+00
DAV:   5    -0.144499425983E+03    0.10389E-02   -0.19686E-03  1792   0.122E-01    0.153E+00
DAV:   6    -0.144498936958E+03    0.48902E-03   -0.66776E-04  1152   0.787E-02    0.115E+00
DAV:   7    -0.144498715712E+03    0.22125E-03   -0.42873E-04  1152   0.628E-02
   1 F= -.14449872E+03 E0= -.14449872E+03  d E =-.654687E-19
```

These are its levels at every point that was run.

```
 k-point     1 :       0.0000    0.0000    0.0000
  band No.  band energies     occupation
     96      -1.0664      2.00000
     97      -0.4410      2.00000
     98       3.1719      0.00000
     99       3.2922      0.00000
 k-point     2 :       0.3333    0.0000    0.0000
  band No.  band energies     occupation
     96      -1.0985      2.00000
     97      -0.4280      2.00000
     98       3.1174      0.00000
     99       3.3297      0.00000
 k-point     3 :       0.0000    0.5000    0.0000
  band No.  band energies     occupation
     96      -1.0697      2.00000
     97      -0.4365      2.00000
     98       3.1692      0.00000
     99       3.2944      0.00000
 k-point     4 :       0.3333    0.5000    0.0000
  band No.  band energies     occupation
     96      -1.0783      2.00000
     97      -0.4327      2.00000
     98       3.1175      0.00000
     99       3.3293      0.00000
 k-point     5 :       0.0000    0.0000    0.5000
  band No.  band energies     occupation
     96      -1.0461      2.00000
     97      -0.4200      2.00000
     98       3.1724      0.00000
     99       3.2961      0.00000
 k-point     6 :       0.3333    0.0000    0.5000
  band No.  band energies     occupation
     96      -1.0937      2.00000
     97      -0.4373      2.00000
     98       3.1174      0.00000
     99       3.3302      0.00000
 k-point     7 :       0.0000    0.5000    0.5000
  band No.  band energies     occupation
     96      -1.0464      2.00000
     97      -0.4189      2.00000
     98       3.1728      0.00000
     99       3.2974      0.00000
 k-point     8 :       0.3333    0.5000    0.5000
  band No.  band energies     occupation
     96      -1.0799      2.00000
     97      -0.4411      2.00000
     98       3.1147      0.00000
     99       3.3296      0.00000
 k-point     9 :       0.5000    0.5000    0.5000
  band No.  band energies     occupation
     96      -1.0826      2.00000
     97      -0.4474      2.00000
     98       3.0938      0.00000
     99       3.3397      0.00000
```

The valence top lies at (0, 0.5, 0.5) and the conduction bottom at (0.5, 0.5, 0.5), so the gap is 3.0938 − (-0.4189) = 3.513 eV. Among these points the least direct gap is 3.541 eV, at (0.5, 0.5, 0.5). At the same settings the hybrid thus changes the gap by +0.774 eV. Those settings, with no rVV10, a lower cutoff and fewer points, take the gap from r²SCAN+rVV10's 2.733 to 2.739 eV, which no error bar here covers. Against the gap of the spectrum's own bands, HSE06's lies 3.5127 − 2.7326 = 0.7801 eV higher. Moving all their empty levels up by that puts their least direct gap at 2.751 + 0.780 = 3.53 eV.

For an error bar both were run again on a 2×1×1 mesh. First r²SCAN, then HSE06:

```
 k-point     3 :       0.0000    0.5000    0.5000
  band No.  band energies     occupation
     96      -0.4464      2.00000
     97      -0.0127      2.00000
     98       2.7983      0.00000
     99       2.9055      0.00000
 k-point     4 :       0.5000    0.5000    0.5000
  band No.  band energies     occupation
     96      -0.4801      2.00000
     97      -0.0393      2.00000
     98       2.7259      0.00000
     99       2.9630      0.00000
```

```
 k-point     3 :       0.0000    0.5000    0.5000
  band No.  band energies     occupation
     96      -1.0455      2.00000
     97      -0.4171      2.00000
     98       3.1733      0.00000
     99       3.2981      0.00000
 k-point     4 :       0.5000    0.5000    0.5000
  band No.  band energies     occupation
     96      -1.0809      2.00000
     97      -0.4456      2.00000
     98       3.0932      0.00000
     99       3.3386      0.00000
```

Here the gaps are 2.7259 − (-0.0127) = 2.739 eV and 3.0932 − (-0.4171) = 3.510 eV, so the hybrid's change is +0.772 eV. HSE06's gaps on the two meshes differ by |3.5127 − 3.5103| = 0.0024 eV.

Heavy atoms' orbitals make up part of the band edges, so r²SCAN was also run with spinors and spin–orbit coupling, self-consistently on a 2×1×1 mesh with the band edges' own points added. Without the coupling it gave edges that are already printed above. These are the edges with it, where each level holds one electron.

```
 k-point     3 :       0.0000    0.5000    0.5000
  band No.  band energies     occupation
    191      -0.4349      1.00000
    192      -0.4349      1.00000
    193      -0.0080      1.00000
    194      -0.0080      1.00000
    195       2.7508      0.00000
    196       2.7508      0.00000
    197       2.9465      0.00000
    198       2.9465      0.00000
 k-point     4 :       0.5000    0.5000    0.5000
  band No.  band energies     occupation
    191      -0.4684      1.00000
    192      -0.4684      1.00000
    193      -0.0349      1.00000
    194      -0.0349      1.00000
    195       2.7000      0.00000
    196       2.7000      0.00000
    197       2.9828      0.00000
    198       2.9828      0.00000
```

The gap goes from 2.7259 − (-0.0127) = 2.739 eV to 2.7000 − (-0.0080) = 2.708 eV, a change of -0.031 eV. Added to HSE06's gap, that gives 3.48 eV. The spectrum below leaves the coupling out.

#### Which transitions are allowed

A transition's oscillator strength along an axis is f = ΔE |r|² / (ħ²/2m), with r the dipole between its two states, read from VASP's file WAVEDER. It is added up over degenerate levels, for one spin. ħ²/2m is 3.810 eV Å². Here and below, physical constants are CODATA's. V1 is the highest filled band and C1 the lowest empty one. Here a transition counts as allowed if f reaches 0.05 along some axis, as forbidden if it stays under 0.001, and as weak in between. These are the lowest at the points of the further run, among those from at most the 11 highest filled bands to at most the 7 lowest empty ones, with r²SCAN+rVV10's own energies.

At (0.4, 0, 0):

| ΔE (eV) | From | To | r² along x, y, z (Å²) | f along x | f along y | f along z | Kind |
| --- | --- | --- | --- | --- | --- | --- | --- |
| 2.751 | V1 (Cl p 83% and Se s 11%) | C1 (Se p 50% and Cl p 39%) | 0.0003, 0.0285, 0.0366 | 0.0002 | 0.0206 | 0.0265 | weak |
| 2.975 | V1 (Cl p 83% and Se s 11%) | C2 (Se p 56% and Cl p 36%) | 0.0630, 0.0284, 0.0011 | 0.0492 | 0.0222 | 0.0008 | weak |
| 3.234 | V2 (Cl p 98%) | C1 (Se p 50% and Cl p 39%) | 0.0110, 0.0944, 0.0810 | 0.0094 | 0.0801 | 0.0688 | allowed |
| 3.281 | V3 (Cl p 99%) | C1 (Se p 50% and Cl p 39%) | 0.0279, 0.0010, 0.0018 | 0.0240 | 0.0009 | 0.0015 | weak |
| 3.363 | V4 (Cl p 97%) | C1 (Se p 50% and Cl p 39%) | 0.0116, 0.0019, 0.0204 | 0.0102 | 0.0017 | 0.0180 | weak |
| 3.457 | V2 (Cl p 98%) | C2 (Se p 56% and Cl p 36%) | 0.0008, 0.0063, 0.0021 | 0.0008 | 0.0057 | 0.0019 | weak |
| 3.469 | V5 (Cl p 97%) | C1 (Se p 50% and Cl p 39%) | 0.0014, 0.0053, 0.0011 | 0.0013 | 0.0048 | 0.0010 | weak |
| 3.505 | V3 (Cl p 99%) | C2 (Se p 56% and Cl p 36%) | 0.0086, 0.1310, 0.0917 | 0.0079 | 0.1206 | 0.0843 | allowed |
| 3.527 | V6 (Cl p 98%) | C1 (Se p 50% and Cl p 39%) | 0.0008, 0.0013, 0.0001 | 0.0008 | 0.0012 | 0.0001 | weak |
| 3.587 | V4 (Cl p 97%) | C2 (Se p 56% and Cl p 36%) | 0.0013, 0.0079, 0.0152 | 0.0012 | 0.0075 | 0.0143 | weak |
| 3.617 | V7 (Cl p 99%) | C1 (Se p 50% and Cl p 39%) | 0.0012, 0.0015, 0.0005 | 0.0012 | 0.0014 | 0.0005 | weak |
| 3.676 | V8 (Cl p 99%) | C1 (Se p 50% and Cl p 39%) | 0.0020, 0.0065, 0.0005 | 0.0019 | 0.0063 | 0.0004 | weak |

At (0, 0.5, 0.5):

| ΔE (eV) | From | To | r² along x, y, z (Å²) | f along x | f along y | f along z | Kind |
| --- | --- | --- | --- | --- | --- | --- | --- |
| 2.807 | V1 (Cl p 83% and Se s 11%) | C1 (Se p 50% and Cl p 39%) | 0.0167, 0.0229, 0.0326 | 0.0123 | 0.0169 | 0.0240 | weak |
| 2.914 | V1 (Cl p 83% and Se s 11%) | C2 (Se p 58% and Cl p 34%) | 0.1230, 0.0130, 0.0000 | 0.0941 | 0.0100 | 0.0000 | allowed |
| 3.240 | V2 (Cl p 98%) | C1 (Se p 50% and Cl p 39%) | 0.0418, 0.0875, 0.0575 | 0.0355 | 0.0744 | 0.0489 | allowed |
| 3.316 | V3 (Cl p 99%) | C1 (Se p 50% and Cl p 39%) | 0.0155, 0.0532, 0.0230 | 0.0135 | 0.0463 | 0.0200 | weak |
| 3.347 | V2 (Cl p 98%) | C2 (Se p 58% and Cl p 34%) | 0.0072, 0.0245, 0.0171 | 0.0063 | 0.0215 | 0.0151 | weak |
| 3.370 | V4 (Cl p 98%) | C1 (Se p 50% and Cl p 39%) | 0.0708, 0.0000, 0.0068 | 0.0626 | 0.0000 | 0.0060 | allowed |
| 3.423 | V3 (Cl p 99%) | C2 (Se p 58% and Cl p 34%) | 0.0374, 0.0740, 0.0519 | 0.0336 | 0.0665 | 0.0466 | allowed |
| 3.477 | V4 (Cl p 98%) | C2 (Se p 58% and Cl p 34%) | 0.0160, 0.0027, 0.0128 | 0.0146 | 0.0025 | 0.0117 | weak |
| 3.532 | V5 (Cl p 96%) | C1 (Se p 50% and Cl p 39%) | 0.0016, 0.0040, 0.0100 | 0.0014 | 0.0037 | 0.0092 | weak |
| 3.586 | V6 (Cl p 99%) | C1 (Se p 50% and Cl p 39%) | 0.0024, 0.0020, 0.0000 | 0.0022 | 0.0018 | 0.0000 | weak |
| 3.640 | V5 (Cl p 96%) | C2 (Se p 58% and Cl p 34%) | 0.0009, 0.0010, 0.0000 | 0.0008 | 0.0009 | 0.0000 | forbidden |
| 3.693 | V6 (Cl p 99%) | C2 (Se p 58% and Cl p 34%) | 0.0045, 0.0003, 0.0007 | 0.0044 | 0.0003 | 0.0007 | weak |

At (0.5, 0.5, 0.5):

| ΔE (eV) | From | To | r² along x, y, z (Å²) | f along x | f along y | f along z | Kind |
| --- | --- | --- | --- | --- | --- | --- | --- |
| 2.759 | V1 (Cl p 83% and Se s 11%) | C1 (Se p 50% and Cl p 39%) | 0.0004, 0.0255, 0.0476 | 0.0003 | 0.0185 | 0.0345 | weak |
| 2.998 | V1 (Cl p 83% and Se s 11%) | C2 (Se p 56% and Cl p 36%) | 0.0583, 0.0286, 0.0007 | 0.0458 | 0.0225 | 0.0005 | weak |
| 3.201 | V2 (Cl p 99%) | C1 (Se p 50% and Cl p 39%) | 0.0377, 0.0666, 0.0520 | 0.0317 | 0.0560 | 0.0437 | allowed |
| 3.261 | V3 (Cl p 99%) | C1 (Se p 50% and Cl p 39%) | 0.0050, 0.0448, 0.0199 | 0.0043 | 0.0383 | 0.0170 | weak |
| 3.391 | V4 (Cl p 97%) | C1 (Se p 50% and Cl p 39%) | 0.0055, 0.0065, 0.0209 | 0.0049 | 0.0057 | 0.0186 | weak |
| 3.440 | V2 (Cl p 99%) | C2 (Se p 56% and Cl p 36%) | 0.0012, 0.0613, 0.0250 | 0.0011 | 0.0553 | 0.0226 | allowed |
| 3.468 | V5 (Cl p 97%) | C1 (Se p 50% and Cl p 39%) | 0.0024, 0.0001, 0.0012 | 0.0022 | 0.0001 | 0.0010 | weak |
| 3.499 | V3 (Cl p 99%) | C2 (Se p 56% and Cl p 36%) | 0.0060, 0.1009, 0.0652 | 0.0055 | 0.0927 | 0.0599 | allowed |
| 3.560 | V6 (Cl p 100%) | C1 (Se p 50% and Cl p 39%) | 0.0000, 0.0030, 0.0000 | 0.0000 | 0.0028 | 0.0000 | weak |
| 3.590 | V7 (Cl p 98%) | C1 (Se p 50% and Cl p 39%) | 0.0011, 0.0008, 0.0000 | 0.0010 | 0.0007 | 0.0000 | weak |
| 3.630 | V4 (Cl p 97%) | C2 (Se p 56% and Cl p 36%) | 0.0003, 0.0052, 0.0129 | 0.0003 | 0.0050 | 0.0123 | weak |
| 3.693 | V8 (Cl p 99%) | C1 (Se p 50% and Cl p 39%) | 0.0095, 0.0037, 0.0020 | 0.0092 | 0.0036 | 0.0019 | weak |

At Γ:

| ΔE (eV) | From | To | r² along x, y, z (Å²) | f along x | f along y | f along z | Kind |
| --- | --- | --- | --- | --- | --- | --- | --- |
| 2.824 | V1 (Cl p 83% and Se s 11%) | C1 (Se p 50% and Cl p 39%) | 0.0097, 0.0198, 0.0432 | 0.0072 | 0.0147 | 0.0320 | weak |
| 2.927 | V1 (Cl p 83% and Se s 11%) | C2 (Se p 58% and Cl p 34%) | 0.1247, 0.0114, 0.0000 | 0.0958 | 0.0088 | 0.0000 | allowed |
| 3.253 | V2 (Cl p 99%) | C1 (Se p 50% and Cl p 39%) | 0.0487, 0.0730, 0.0316 | 0.0416 | 0.0623 | 0.0270 | allowed |
| 3.343 | V3 (Cl p 99%) | C1 (Se p 50% and Cl p 39%) | 0.0008, 0.0510, 0.0438 | 0.0007 | 0.0447 | 0.0385 | weak |
| 3.356 | V2 (Cl p 99%) | C2 (Se p 58% and Cl p 34%) | 0.0144, 0.0311, 0.0337 | 0.0127 | 0.0274 | 0.0297 | weak |
| 3.356 | V4 (Cl p 98%) | C1 (Se p 50% and Cl p 39%) | 0.0701, 0.0118, 0.0003 | 0.0617 | 0.0104 | 0.0003 | allowed |
| 3.446 | V3 (Cl p 99%) | C2 (Se p 58% and Cl p 34%) | 0.0149, 0.0438, 0.0454 | 0.0135 | 0.0397 | 0.0411 | weak |
| 3.459 | V4 (Cl p 98%) | C2 (Se p 58% and Cl p 34%) | 0.0326, 0.0116, 0.0020 | 0.0296 | 0.0105 | 0.0018 | weak |
| 3.487 | V5 (Cl p 95%) | C1 (Se p 50% and Cl p 39%) | 0.0020, 0.0042, 0.0168 | 0.0019 | 0.0039 | 0.0154 | weak |
| 3.584 | V6 (Cl p 98%) | C1 (Se p 50% and Cl p 39%) | 0.0084, 0.0065, 0.0057 | 0.0079 | 0.0061 | 0.0053 | weak |
| 3.590 | V5 (Cl p 95%) | C2 (Se p 58% and Cl p 34%) | 0.0002, 0.0002, 0.0023 | 0.0001 | 0.0002 | 0.0022 | weak |
| 3.687 | V6 (Cl p 98%) | C2 (Se p 58% and Cl p 34%) | 0.0102, 0.0108, 0.0140 | 0.0098 | 0.0104 | 0.0136 | weak |

The lowest transition, at (0.4, 0, 0), goes from Cl p 83% and Se s 11% to Se p 50% and Cl p 39%. It is weak, with f = 0.026 along z. The lowest allowed one at the points listed lies 0.163 eV higher, at (0, 0.5, 0.5).

#### The spectrum

These are rows of VASP's imaginary part, every 0.1 eV and then every 0.5, on the 5×3×3 mesh, from just under the gap, before any shift.

```
  frequency dependent IMAGINARY DIELECTRIC FUNCTION (independent particle, no local field effects) density-density
     E(ev)      X         Y         Z        XY        YZ        ZX
    2.500000    0.000000    0.000000    0.000000    0.000000    0.000000    0.000000
    2.600000    0.000000    0.000000    0.000000    0.000000    0.000000    0.000000
    2.700000    0.000000    0.000000    0.000000    0.000000    0.000000    0.000000
    2.800000    0.214727    0.623058    1.073157   -0.327347   -0.811653    0.428686
    2.900000    0.000000    0.000000    0.000000    0.000000    0.000000    0.000000
    3.000000    0.000000    0.000000    0.000000    0.000000    0.000000    0.000000
    3.100000    0.000000    0.000000    0.000000    0.000000    0.000000    0.000000
    3.200000    0.000000    0.000000    0.000000    0.000000    0.000000    0.000000
    3.300000    0.337372    0.366705    0.309466   -0.020312    0.313747   -0.123710
    3.400000    0.647541    0.327639    0.448815   -0.039085    0.282127   -0.130517
    3.500000    0.289056    1.671992    1.380952   -0.457791    1.293188   -0.373422
    3.600000    0.114908    0.175060    0.198474   -0.017012   -0.075355   -0.036163
    3.700000    0.164730    0.156866    0.079086    0.036846    0.006753   -0.066040
    3.800000    0.175674    0.081630    0.082417    0.012635   -0.006767   -0.052890
    3.900000    0.119300    0.035664    0.047812    0.016016   -0.003702   -0.018538
    4.000000    0.206258    0.106281    0.076436    0.046584   -0.022462   -0.026485
    4.100000    0.252531    0.118902    0.149659    0.076057   -0.086629   -0.023452
    4.200000    0.236578    0.118692    0.137395    0.052944   -0.095610   -0.004329
    4.300000    0.253917    0.119888    0.140194    0.054345   -0.088522    0.033191
    4.400000    0.537671    0.327723    0.514368    0.052774   -0.340253    0.183695
    4.500000    0.542536    0.325708    0.467193    0.087006   -0.275755    0.158765
    4.600000    1.011282    1.190968    0.879073   -0.166558   -0.528010    0.461908
    4.700000    0.578799    0.240071    0.264012    0.201054   -0.160033    0.017221
    4.800000    0.806191    0.164694    0.214522    0.212440   -0.107155    0.020424
    4.900000    1.139184    2.151759    1.616731   -0.713065    1.534319   -0.876554
    5.000000    0.699182    0.650444    0.632545    0.076370   -0.100898   -0.096398
    5.100000    0.534264    0.523527    0.587357   -0.037342   -0.093041   -0.006704
    5.200000    0.569597    0.380994    0.563959   -0.001019   -0.174907    0.032116
    5.300000    0.619839    0.707232    0.927838   -0.183064   -0.092170    0.014525
    5.400000    0.594981    0.412356    0.526533   -0.019142    0.021555   -0.013350
    5.500000    0.783152    0.300030    0.331855    0.129134    0.039812    0.104565
    5.600000    1.370244    0.391769    0.246246    0.339766    0.028631   -0.193844
    5.700000    0.532248    0.452155    0.084077    0.368988   -0.046504   -0.081543
    5.800000    0.234148    0.187753    0.137295    0.058208   -0.034033   -0.028235
    5.900000    0.077484    0.119455    0.130538   -0.050324    0.021768    0.008381
    6.000000    0.101294    0.195237    0.095547   -0.047536    0.050982   -0.012144
    6.100000    0.218179    0.365554    0.377017   -0.096217    0.100731   -0.015468
    6.200000    0.258008    0.168513    0.264499    0.019646    0.000926   -0.020173
    6.300000    0.185174    0.285946    0.322846   -0.015713    0.040215   -0.017778
    6.400000    0.131842    0.164468    0.202091    0.027875    0.047092   -0.054012
    6.500000    0.170218    0.124609    0.127732    0.026374    0.034957   -0.053173
    6.600000    0.247648    0.249035    0.184391    0.032893    0.100463   -0.043998
    6.700000    0.293357    0.274557    0.285973   -0.018318    0.169520   -0.130025
    6.800000    0.247722    0.413072    0.322447    0.007263    0.156002   -0.012146
    6.900000    0.181644    0.317117    0.262691   -0.021139    0.102168   -0.033971
    7.000000    0.246278    0.377388    0.426209   -0.037044    0.084205    0.014712
    7.100000    0.238303    0.263270    0.318078   -0.038210   -0.029557   -0.006539
    7.200000    0.488258    0.368777    0.416304    0.123088   -0.072520   -0.164137
    7.300000    0.634375    0.354951    0.378653    0.106413   -0.039999   -0.128571
    7.400000    0.562176    0.342801    0.496776    0.096458   -0.098100   -0.040324
    7.500000    0.770050    0.408908    0.544356    0.017828   -0.067588    0.089397
    7.600000    0.899321    0.663658    0.747004    0.025350   -0.129051   -0.012463
    7.700000    0.898143    0.784659    1.029005    0.056042   -0.106409   -0.155450
    7.800000    2.183102    1.984687    2.246814   -0.383098   -0.380928    0.336642
    7.900000    2.002927    3.200272    4.420887    0.058198   -1.445428    0.191402
    8.000000    9.308240    2.953715    2.332609    1.698309    0.455184    0.978609
    8.100000    2.817714    3.858247    3.156103   -0.369137   -0.118058   -0.190790
    8.200000    2.020997    1.778509    2.100072   -0.063566    0.080922   -0.308767
    8.300000    1.959128    1.371964    1.817131    0.054205   -0.043344   -0.295379
    8.400000   13.430432    7.918422    3.000099    8.973379   -3.039799   -4.486144
    8.500000    1.802838    1.817779    1.532763    0.070130    0.455203   -0.095438
    8.600000    4.067506    2.691375    5.306533   -1.157095   -1.709115    2.653038
    8.700000    2.069356    2.112685    1.992604    0.111270   -0.134843   -0.064535
    8.800000    2.485914    2.440187    2.737308   -0.232472   -0.109356    0.315402
    8.900000    2.534122    2.735331    3.026348   -0.163685   -0.352098    0.261519
    9.000000    3.033064    3.122541    3.097273   -0.166015   -0.380340    0.136824
    9.100000    3.612383    3.497363    3.507087   -0.150120   -0.355677    0.227973
    9.200000    3.900214    3.927590    4.375720   -0.402424   -0.131888    0.160259
    9.300000    3.936306    3.958558    4.862425   -0.613654   -0.989512    0.614836
    9.400000    3.916236    4.014005    4.432882   -0.503291   -0.747078    0.526115
    9.500000    3.581564    3.774641    4.120621   -0.302533   -0.475083    0.386090
    9.600000    3.443660    3.642234    3.666558   -0.070492   -0.387123    0.317994
    9.700000    3.055055    3.506144    3.336307    0.086008   -0.211267    0.289086
    9.800000    3.083528    3.514042    3.414037   -0.045729   -0.529623    0.538370
    9.900000    3.884497    4.149938    3.808370   -0.077138   -0.300065    0.217266
   10.000000    4.196410    4.945096    5.270086   -0.591177    0.389333    0.381069
   10.100000    6.535872    7.414897    6.998309   -0.723997   -0.865132   -1.172347
   10.200000    7.876170    5.871404    6.714427   -0.139268   -1.056666    0.017177
   10.300000    3.559142    3.730701    4.253941   -0.642806   -0.179711    0.214981
   10.400000    3.806194    4.092346    4.701966   -0.713303   -0.264867    0.282586
   10.500000    3.997869    4.425794    4.701891   -0.363374   -0.065341    0.228427
   10.600000    4.185652    4.722285    5.129856   -0.295141   -0.521647    0.834053
   10.700000    4.405183    4.960589    5.561703   -0.389536   -1.071187    0.999902
   10.800000    5.004829    5.951339    6.612779   -0.413234   -1.287600    1.220413
   10.900000    5.461772    5.686166    6.042192   -0.059483   -0.753193    0.987340
   11.000000    5.780294    6.253072    6.269816   -0.041711   -0.619336    0.506078
   11.100000    5.953023    6.261961    6.212289    0.224313   -0.040814    0.075031
   11.200000    6.884304    6.850688    6.814007    0.026746    0.454720   -0.121391
   11.300000    6.751730    7.223042    6.603805   -0.142007    0.250868   -0.371530
   11.400000    6.506119    6.456545    5.858521    0.394001    0.304570   -0.282120
   11.500000    6.397703    5.365642    5.418492    0.187055    0.238467   -0.540912
   11.600000    5.469511    4.686943    4.688234    0.449660   -0.041117   -0.356499
   11.700000    5.295565    4.609439    4.489045    0.399696    0.009927   -0.256404
   11.800000    5.302359    4.482379    4.759713    0.099596   -0.012500   -0.290459
   11.900000    4.639914    4.105574    4.323424   -0.015559   -0.081145   -0.278796
   12.000000    4.725196    4.090702    4.283413    0.082054    0.102648   -0.284485
   12.100000    4.521621    3.954132    4.034390    0.001016    0.170932   -0.244153
   12.200000    3.824370    3.870812    3.892143    0.359718    0.029706   -0.014787
   12.300000    3.868426    3.946497    3.907240    0.046498    0.100342   -0.076936
   12.400000    3.683571    3.687291    3.725013    0.002357    0.035176    0.067937
   12.500000    3.289379    3.477864    3.423452   -0.035409    0.072296   -0.210324
   12.600000    3.273797    3.465183    3.407061    0.080200    0.101678   -0.019464
   12.700000    2.968465    3.174259    2.972291    0.222752    0.061179    0.108532
   13.000000    2.630954    2.750141    2.544405    0.081100    0.198876   -0.039308
   13.500000    2.369317    2.606112    2.430540    0.129262    0.088245    0.049029
   14.000000    2.206240    2.387823    2.307463    0.048973    0.088203   -0.027764
   14.500000    2.008536    2.065423    2.126832   -0.013039   -0.004602   -0.101800
   15.000000    1.965166    1.692373    1.713877   -0.047117   -0.020186   -0.185559
   15.500000    1.715143    1.542608    1.574760    0.006356    0.143224   -0.195610
   16.000000    1.476383    1.371298    1.379393    0.053657    0.142485   -0.134428
   16.500000    1.267712    1.163298    1.227294    0.020791   -0.051691   -0.071860
   17.000000    1.003719    0.984375    1.026681    0.014337   -0.074071   -0.002974
   17.500000    0.843520    0.856441    0.909585   -0.022469   -0.075603    0.082610
   18.000000    0.748182    0.809378    0.783084   -0.021543   -0.035905    0.048965
   18.500000    0.748688    0.731935    0.693707   -0.005991   -0.020649   -0.021619
   19.000000    0.687407    0.689011    0.683428    0.008909   -0.001961   -0.004333
   19.500000    0.645861    0.658381    0.670313    0.013611   -0.018669    0.035885
   20.000000    0.569219    0.629818    0.573312    0.005070    0.018857    0.006944
   20.500000    0.557019    0.610516    0.571127    0.021520    0.030161    0.000758
   21.000000    0.497874    0.543811    0.498455    0.015368    0.026956    0.013440
   21.500000    0.471182    0.477947    0.424581    0.003254    0.027070   -0.028244
   22.000000    0.401118    0.390878    0.372351    0.015471    0.012012   -0.033335
   22.500000    0.354984    0.348248    0.349243    0.002857    0.016776   -0.010449
   23.000000    0.291444    0.278814    0.279217    0.001717    0.014641   -0.008469
   23.500000    0.241488    0.236971    0.236981    0.009105    0.006941   -0.009766
   24.000000    0.221598    0.231216    0.224789    0.011923    0.024510   -0.010319
```

Every transition under 30 eV was moved up by the 0.780 eV that brings the gap to HSE06's, with its dipole kept, and ε₁ was found again. That takes the mean static permittivity from 3.17 to 3.00, with principal values from 2.90 to 3.17.

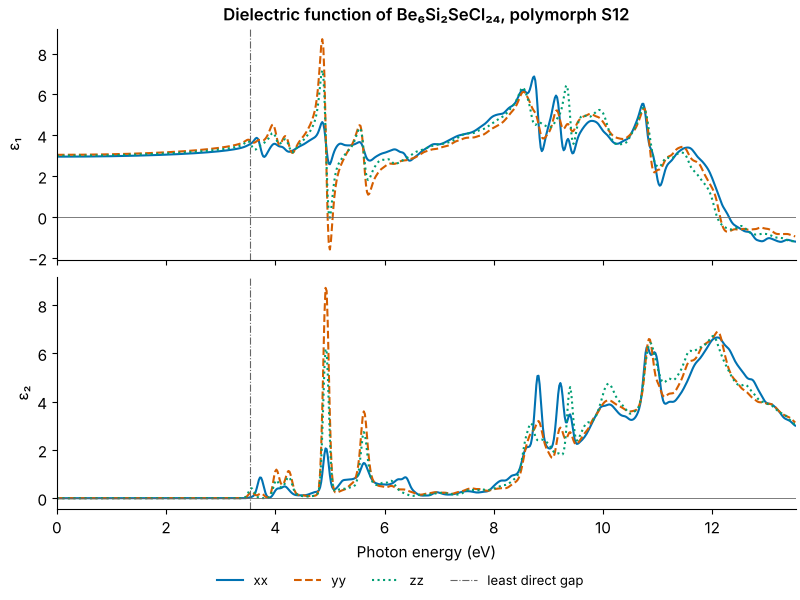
The real (top) and imaginary (bottom) diagonal parts of the dielectric tensor from independent transitions in r²SCAN+rVV10, moved up by 0.78 eV to HSE06's gap, smoothed by 0.05 eV.

The table gives the tensor that results, in the axes above, each value as a mean over 0.02 eV. The complex index is n + ik = √ε, the absorption coefficient is α = 4πk/λ, and the reflectance face on is |(√ε − 1)/(√ε + 1)|². In the table n, k and α are those of the mean of the tensor's diagonal, and R is the mean over its three principal polarisations.

| Energy (eV) | ε₁ xx | ε₁ yy | ε₁ zz | ε₁ xy | ε₁ xz | ε₁ yz | ε₂ xx | ε₂ yy | ε₂ zz | ε₂ xy | ε₂ xz | ε₂ yz | n | k | α (1/µm) | R (%) |
| --- | --- | --- | --- | --- | --- | --- | --- | --- | --- | --- | --- | --- | --- | --- | --- | --- |
| 0.0 | 2.95 | 3.04 | 3.00 | -0.07 | -0.05 | 0.12 | 0.00 | 0.00 | 0.00 | 0.00 | 0.00 | 0.00 | 1.732 | 0.000 | 0.00 | 7.2 |
| 0.5 | 2.96 | 3.05 | 3.01 | -0.07 | -0.05 | 0.12 | 0.00 | 0.00 | 0.00 | 0.00 | 0.00 | 0.00 | 1.734 | 0.000 | 0.00 | 7.2 |
| 1.0 | 2.98 | 3.07 | 3.03 | -0.07 | -0.05 | 0.12 | 0.00 | 0.00 | 0.00 | 0.00 | 0.00 | 0.00 | 1.739 | 0.000 | 0.00 | 7.3 |
| 1.5 | 3.01 | 3.11 | 3.06 | -0.07 | -0.06 | 0.13 | 0.00 | 0.00 | 0.00 | 0.00 | 0.00 | 0.00 | 1.749 | 0.000 | 0.00 | 7.4 |
| 2.0 | 3.05 | 3.17 | 3.11 | -0.08 | -0.07 | 0.15 | 0.00 | 0.00 | 0.00 | 0.00 | 0.00 | 0.00 | 1.763 | 0.000 | 0.00 | 7.6 |
| 2.5 | 3.12 | 3.25 | 3.19 | -0.09 | -0.08 | 0.18 | 0.00 | 0.00 | 0.00 | 0.00 | 0.00 | 0.00 | 1.785 | 0.000 | 0.00 | 7.9 |
| 2.6 | 3.14 | 3.28 | 3.21 | -0.09 | -0.08 | 0.19 | 0.00 | 0.00 | 0.00 | 0.00 | 0.00 | 0.00 | 1.791 | 0.000 | 0.00 | 8.0 |
| 2.7 | 3.15 | 3.30 | 3.23 | -0.10 | -0.09 | 0.19 | 0.00 | 0.00 | 0.00 | 0.00 | 0.00 | 0.00 | 1.797 | 0.000 | 0.00 | 8.1 |
| 2.8 | 3.18 | 3.33 | 3.25 | -0.10 | -0.09 | 0.20 | 0.00 | 0.00 | 0.00 | 0.00 | 0.00 | 0.00 | 1.803 | 0.000 | 0.00 | 8.2 |
| 2.9 | 3.20 | 3.36 | 3.28 | -0.10 | -0.09 | 0.21 | 0.00 | 0.00 | 0.00 | 0.00 | 0.00 | 0.00 | 1.811 | 0.000 | 0.00 | 8.3 |
| 3.0 | 3.23 | 3.40 | 3.31 | -0.11 | -0.10 | 0.22 | 0.00 | 0.00 | 0.00 | 0.00 | 0.00 | 0.00 | 1.819 | 0.000 | 0.00 | 8.4 |
| 3.1 | 3.26 | 3.44 | 3.34 | -0.11 | -0.11 | 0.23 | 0.00 | 0.00 | 0.00 | 0.00 | 0.00 | 0.00 | 1.829 | 0.000 | 0.00 | 8.6 |
| 3.2 | 3.29 | 3.48 | 3.39 | -0.12 | -0.11 | 0.24 | 0.00 | 0.00 | 0.00 | 0.00 | 0.00 | 0.00 | 1.840 | 0.000 | 0.00 | 8.7 |
| 3.3 | 3.34 | 3.54 | 3.44 | -0.12 | -0.12 | 0.25 | 0.00 | 0.00 | 0.00 | 0.00 | 0.00 | 0.00 | 1.855 | 0.000 | 0.00 | 8.9 |
| 3.4 | 3.40 | 3.63 | 3.52 | -0.13 | -0.12 | 0.24 | 0.00 | 0.00 | 0.00 | 0.00 | 0.00 | 0.00 | 1.875 | 0.000 | 0.00 | 9.2 |
| 3.5 | 3.50 | 3.83 | 3.78 | -0.15 | -0.10 | 0.12 | 0.00 | 0.00 | 0.00 | 0.00 | 0.00 | 0.00 | 1.924 | 0.000 | 0.00 | 10.0 |
| 3.6 | 3.56 | 3.36 | 2.89 | 0.07 | -0.35 | 0.89 | 0.06 | 0.14 | 0.27 | -0.09 | 0.12 | -0.20 | 1.810 | 0.044 | 1.61 | 8.3 |
| 3.7 | 4.61 | 3.94 | 3.47 | 0.33 | -0.19 | 0.60 | 1.38 | 0.17 | 0.00 | 0.48 | 0.01 | 0.00 | 2.006 | 0.129 | 4.83 | 11.5 |
| 3.8 | 2.84 | 3.72 | 3.63 | -0.56 | -0.30 | 0.60 | 0.00 | 0.00 | 0.00 | 0.00 | 0.00 | 0.00 | 1.842 | 0.000 | 0.00 | 8.6 |
| 3.9 | 3.35 | 4.15 | 3.87 | -0.46 | -0.36 | 0.83 | 0.00 | 0.00 | 0.00 | 0.00 | 0.00 | 0.00 | 1.948 | 0.000 | 0.00 | 10.2 |
| 4.0 | 3.93 | 5.61 | 4.72 | -0.95 | -0.78 | 1.85 | 0.57 | 3.06 | 2.09 | -1.11 | -0.96 | 2.51 | 2.221 | 0.429 | 17.41 | 15.2 |
| 4.1 | 3.32 | 3.48 | 3.53 | -0.22 | -0.15 | 0.21 | 0.44 | 0.68 | 0.48 | 0.12 | -0.03 | 0.54 | 1.861 | 0.143 | 5.96 | 9.4 |
| 4.2 | 3.12 | 4.62 | 4.09 | -0.63 | -0.39 | 0.97 | 0.34 | 0.53 | 0.41 | -0.21 | -0.20 | 0.41 | 1.988 | 0.107 | 4.56 | 10.8 |
| 4.3 | 3.17 | 2.45 | 2.60 | 0.15 | 0.16 | -0.77 | 0.16 | 0.33 | 0.29 | -0.12 | -0.05 | 0.17 | 1.657 | 0.078 | 3.41 | 6.4 |
| 4.4 | 3.38 | 3.52 | 3.41 | -0.13 | -0.16 | 0.23 | 0.15 | 0.15 | 0.24 | -0.04 | -0.05 | -0.04 | 1.855 | 0.048 | 2.14 | 9.0 |
| 4.5 | 3.50 | 3.88 | 3.73 | -0.31 | -0.24 | 0.50 | 0.17 | 0.17 | 0.10 | 0.00 | -0.08 | 0.04 | 1.924 | 0.038 | 1.76 | 9.9 |
| 4.6 | 3.72 | 4.31 | 4.04 | -0.38 | -0.36 | 0.74 | 0.13 | 0.07 | 0.06 | 0.01 | -0.02 | 0.00 | 2.006 | 0.021 | 0.97 | 11.1 |
| 4.7 | 3.89 | 4.90 | 4.48 | -0.63 | -0.55 | 1.14 | 0.31 | 0.12 | 0.11 | 0.08 | -0.04 | -0.01 | 2.103 | 0.042 | 2.01 | 12.3 |
| 4.8 | 4.11 | 6.21 | 5.42 | -1.21 | -1.03 | 2.20 | 0.25 | 0.11 | 0.10 | 0.07 | -0.05 | -0.05 | 2.290 | 0.033 | 1.62 | 14.4 |
| 4.9 | 7.42 | 21.56 | 16.26 | -8.19 | -6.82 | 15.05 | 0.31 | 0.62 | 0.51 | -0.17 | -0.20 | 0.34 | 3.884 | 0.062 | 3.06 | 23.9 |
| 5.0 | 2.60 | -1.45 | 0.08 | 2.29 | 2.01 | -4.34 | 0.22 | 0.14 | 0.20 | 0.02 | 0.04 | -0.13 | 0.655 | 0.142 | 7.22 | 39.9 |
| 5.1 | 3.37 | 1.67 | 2.29 | 0.96 | 0.79 | -1.73 | 0.26 | 0.14 | 0.16 | 0.07 | 0.01 | -0.11 | 1.565 | 0.059 | 3.06 | 37.1 |
| 5.2 | 3.72 | 2.58 | 2.75 | 0.72 | 0.33 | -0.89 | 0.64 | 0.29 | 0.33 | 0.21 | 0.06 | -0.23 | 1.740 | 0.121 | 6.36 | 7.4 |
| 5.3 | 3.55 | 3.07 | 3.09 | 0.31 | 0.25 | -0.40 | 0.67 | 0.31 | 0.30 | 0.21 | 0.13 | -0.16 | 1.803 | 0.119 | 6.37 | 8.4 |
| 5.4 | 3.43 | 3.28 | 3.25 | 0.28 | -0.22 | 0.22 | 0.39 | 0.34 | 0.27 | 0.05 | 0.08 | -0.16 | 1.825 | 0.091 | 5.01 | 8.6 |
| 5.5 | 3.64 | 4.45 | 4.20 | -0.63 | -0.52 | 1.11 | 0.90 | 1.06 | 0.66 | -0.10 | -0.25 | 0.40 | 2.035 | 0.214 | 11.95 | 11.8 |
| 5.6 | 4.46 | 8.69 | 7.47 | -2.47 | -2.12 | 4.61 | 1.22 | 2.14 | 1.78 | -0.63 | -0.75 | 1.56 | 2.642 | 0.324 | 18.41 | 17.6 |
| 5.7 | 2.94 | 1.24 | 1.89 | 0.97 | 0.89 | -2.02 | 1.26 | 2.25 | 1.70 | -0.66 | -0.86 | 1.52 | 1.532 | 0.567 | 32.75 | 17.7 |
| 5.8 | 2.96 | 2.03 | 2.50 | 0.48 | 0.65 | -1.29 | 0.48 | 0.73 | 0.69 | -0.08 | -0.09 | 0.05 | 1.591 | 0.199 | 11.71 | 7.7 |
| 5.9 | 3.02 | 2.28 | 2.77 | 0.31 | 0.44 | -0.96 | 0.44 | 0.37 | 0.46 | 0.03 | 0.00 | -0.19 | 1.645 | 0.129 | 7.69 | 6.2 |
| 6.0 | 3.12 | 2.40 | 2.67 | 0.26 | 0.37 | -0.67 | 0.63 | 0.48 | 0.79 | -0.10 | 0.11 | -0.29 | 1.663 | 0.191 | 11.59 | 6.7 |
| 6.1 | 3.29 | 2.57 | 2.79 | 0.37 | 0.32 | -0.56 | 0.63 | 0.54 | 0.72 | -0.06 | 0.06 | -0.23 | 1.708 | 0.184 | 11.37 | 7.2 |
| 6.2 | 3.44 | 2.62 | 2.52 | 0.46 | 0.20 | -0.29 | 0.82 | 0.45 | 0.49 | 0.08 | 0.04 | -0.07 | 1.700 | 0.172 | 10.82 | 7.0 |
| 6.3 | 3.03 | 2.78 | 2.66 | 0.34 | 0.09 | -0.39 | 0.67 | 0.34 | 0.25 | 0.14 | 0.04 | 0.08 | 1.685 | 0.124 | 7.91 | 6.7 |
| 6.4 | 2.82 | 2.75 | 2.87 | 0.19 | 0.15 | -0.48 | 1.59 | 0.37 | 0.27 | 0.42 | -0.32 | -0.05 | 1.692 | 0.219 | 14.22 | 7.7 |
| 6.5 | 2.82 | 2.83 | 3.07 | 0.02 | 0.28 | -0.39 | 0.24 | 0.22 | 0.06 | 0.15 | -0.02 | -0.01 | 1.706 | 0.051 | 3.35 | 6.8 |
| 6.6 | 2.99 | 2.96 | 3.22 | -0.06 | 0.23 | -0.34 | 0.17 | 0.16 | 0.12 | 0.03 | 0.00 | -0.02 | 1.749 | 0.043 | 2.89 | 7.4 |
| 6.7 | 3.28 | 3.18 | 3.31 | 0.05 | 0.15 | -0.28 | 0.07 | 0.12 | 0.09 | -0.05 | 0.01 | 0.01 | 1.805 | 0.026 | 1.79 | 8.2 |
| 6.8 | 3.40 | 3.21 | 3.42 | 0.13 | 0.19 | -0.36 | 0.09 | 0.26 | 0.14 | -0.06 | -0.01 | 0.06 | 1.829 | 0.045 | 3.11 | 8.6 |
| 6.9 | 3.61 | 3.33 | 3.42 | 0.18 | 0.14 | -0.36 | 0.19 | 0.23 | 0.23 | -0.02 | -0.03 | 0.00 | 1.859 | 0.058 | 4.06 | 9.0 |
| 7.0 | 3.55 | 3.42 | 3.59 | 0.14 | 0.12 | -0.33 | 0.23 | 0.18 | 0.26 | 0.04 | -0.02 | 0.00 | 1.877 | 0.059 | 4.20 | 9.3 |
| 7.1 | 3.64 | 3.46 | 3.57 | 0.10 | 0.16 | -0.30 | 0.16 | 0.25 | 0.20 | -0.01 | -0.01 | -0.03 | 1.887 | 0.053 | 3.80 | 9.4 |
| 7.2 | 3.79 | 3.53 | 3.65 | 0.11 | 0.17 | -0.28 | 0.17 | 0.21 | 0.21 | 0.06 | -0.04 | 0.06 | 1.913 | 0.051 | 3.73 | 9.8 |
| 7.3 | 3.91 | 3.76 | 3.81 | 0.12 | 0.18 | -0.26 | 0.16 | 0.26 | 0.13 | 0.04 | -0.03 | 0.08 | 1.957 | 0.047 | 3.50 | 10.5 |
| 7.4 | 4.00 | 3.78 | 3.96 | 0.08 | 0.15 | -0.30 | 0.27 | 0.22 | 0.15 | 0.06 | -0.03 | 0.07 | 1.979 | 0.054 | 4.05 | 10.8 |
| 7.5 | 4.07 | 3.90 | 4.09 | 0.07 | 0.20 | -0.32 | 0.33 | 0.44 | 0.40 | -0.06 | -0.14 | 0.29 | 2.007 | 0.097 | 7.40 | 11.4 |
| 7.6 | 4.16 | 3.93 | 4.14 | 0.10 | 0.19 | -0.42 | 0.20 | 0.35 | 0.31 | 0.04 | 0.00 | 0.09 | 2.020 | 0.072 | 5.53 | 11.4 |
| 7.7 | 4.32 | 4.00 | 4.22 | 0.10 | 0.23 | -0.46 | 0.20 | 0.36 | 0.25 | -0.02 | -0.02 | 0.09 | 2.046 | 0.066 | 5.16 | 11.8 |
| 7.8 | 4.50 | 3.97 | 4.24 | 0.15 | 0.14 | -0.55 | 0.26 | 0.33 | 0.39 | -0.03 | -0.02 | 0.02 | 2.060 | 0.079 | 6.26 | 12.0 |
| 7.9 | 4.71 | 4.19 | 4.41 | 0.23 | 0.14 | -0.49 | 0.25 | 0.32 | 0.35 | -0.01 | -0.01 | -0.04 | 2.107 | 0.073 | 5.82 | 12.7 |
| 8.0 | 4.97 | 4.37 | 4.63 | 0.19 | 0.23 | -0.55 | 0.42 | 0.34 | 0.37 | 0.12 | -0.06 | -0.06 | 2.160 | 0.087 | 7.08 | 13.5 |
| 8.1 | 5.09 | 4.55 | 4.88 | 0.12 | 0.24 | -0.50 | 0.56 | 0.32 | 0.39 | 0.11 | -0.13 | -0.08 | 2.202 | 0.096 | 7.87 | 14.1 |
| 8.2 | 5.12 | 4.72 | 4.93 | 0.04 | 0.38 | -0.48 | 0.79 | 0.41 | 0.56 | 0.10 | 0.03 | -0.13 | 2.223 | 0.132 | 10.97 | 14.5 |
| 8.3 | 5.47 | 5.11 | 5.34 | 0.02 | 0.28 | -0.50 | 0.95 | 0.49 | 0.66 | 0.02 | 0.12 | -0.13 | 2.309 | 0.152 | 12.75 | 15.8 |
| 8.4 | 5.59 | 5.35 | 5.64 | 0.04 | 0.14 | -0.48 | 0.99 | 0.65 | 0.81 | -0.07 | 0.02 | -0.16 | 2.358 | 0.173 | 14.74 | 16.5 |
| 8.5 | 6.36 | 6.04 | 6.19 | 0.01 | 0.36 | -0.57 | 1.32 | 0.96 | 1.09 | 0.10 | -0.22 | -0.04 | 2.500 | 0.225 | 19.36 | 18.7 |
| 8.6 | 5.97 | 5.85 | 5.53 | 0.61 | -0.04 | -0.24 | 2.32 | 2.45 | 2.66 | -0.42 | 0.28 | -0.59 | 2.457 | 0.504 | 43.91 | 19.6 |
| 8.7 | 6.45 | 5.03 | 4.07 | 0.91 | -0.07 | 0.64 | 1.94 | 3.44 | 4.60 | 0.14 | 0.12 | -1.47 | 2.381 | 0.699 | 61.60 | 21.3 |
| 8.8 | 8.80 | 6.21 | 4.80 | 2.62 | -0.62 | -0.42 | 2.77 | 2.70 | 2.36 | 0.25 | -0.14 | -0.02 | 2.617 | 0.499 | 44.48 | 20.9 |
| 8.9 | 3.32 | 3.41 | 4.35 | -0.44 | 0.07 | 0.07 | 2.28 | 2.31 | 2.31 | -0.29 | -0.35 | 0.22 | 2.006 | 0.573 | 51.72 | 14.3 |
| 9.0 | 4.40 | 4.20 | 4.44 | 0.31 | 0.19 | -0.41 | 2.06 | 2.13 | 2.26 | 0.07 | -0.22 | 0.09 | 2.144 | 0.501 | 45.73 | 15.4 |
| 9.1 | 5.49 | 4.85 | 4.52 | 0.64 | 0.15 | -0.52 | 2.09 | 1.44 | 1.86 | 0.08 | -0.34 | 0.05 | 2.261 | 0.398 | 36.68 | 16.2 |
| 9.2 | 4.09 | 4.24 | 4.78 | -0.83 | 1.20 | -0.07 | 4.90 | 3.06 | 1.90 | 2.42 | -1.18 | -0.43 | 2.218 | 0.741 | 69.06 | 20.7 |
| 9.3 | 2.48 | 4.19 | 5.91 | -2.23 | 2.01 | -0.59 | 1.71 | 1.94 | 1.58 | 0.11 | -0.12 | 0.47 | 2.090 | 0.416 | 39.23 | 16.9 |
| 9.4 | 2.54 | 4.02 | 2.94 | -0.03 | -0.93 | 0.59 | 7.25 | 4.80 | 12.22 | -3.50 | 7.18 | -5.21 | 2.435 | 1.661 | 158.29 | 26.9 |
| 9.5 | 3.63 | 4.52 | 4.35 | -0.47 | 0.01 | 0.12 | 2.04 | 2.08 | 2.05 | 0.03 | 0.07 | -0.13 | 2.099 | 0.490 | 47.16 | 14.8 |
| 9.6 | 4.08 | 4.83 | 4.86 | -0.47 | 0.19 | -0.23 | 2.32 | 2.32 | 2.69 | -0.29 | 0.28 | -0.18 | 2.213 | 0.552 | 53.73 | 16.6 |
| 9.7 | 4.56 | 4.87 | 4.90 | -0.32 | 0.17 | -0.30 | 2.53 | 2.67 | 3.22 | -0.20 | 0.33 | -0.38 | 2.272 | 0.617 | 60.67 | 18.0 |
| 9.8 | 4.75 | 5.12 | 4.98 | -0.40 | 0.21 | -0.13 | 3.19 | 3.36 | 3.22 | -0.23 | 0.13 | -0.46 | 2.331 | 0.698 | 69.35 | 19.5 |
| 9.9 | 4.64 | 4.86 | 5.20 | -0.34 | 0.30 | -0.20 | 3.46 | 3.21 | 3.31 | -0.08 | 0.35 | -0.41 | 2.326 | 0.715 | 71.78 | 19.6 |
| 10.0 | 4.13 | 4.74 | 5.24 | -0.43 | 0.29 | -0.30 | 3.87 | 3.78 | 4.21 | -0.33 | 0.25 | -0.40 | 2.329 | 0.849 | 86.01 | 21.0 |
| 10.1 | 3.92 | 4.21 | 4.20 | -0.13 | 0.35 | -0.33 | 4.08 | 4.16 | 4.95 | -0.64 | 0.70 | -1.02 | 2.251 | 0.977 | 100.01 | 21.6 |
| 10.2 | 3.56 | 3.90 | 3.55 | 0.27 | -0.03 | 0.17 | 3.68 | 3.71 | 4.21 | -0.34 | 0.37 | -0.64 | 2.121 | 0.911 | 94.22 | 19.8 |
| 10.3 | 3.57 | 3.86 | 3.51 | 0.04 | 0.11 | 0.09 | 3.49 | 3.80 | 4.05 | -0.32 | 0.36 | -0.45 | 2.109 | 0.895 | 93.48 | 19.4 |
| 10.4 | 3.89 | 3.87 | 3.75 | 0.13 | 0.12 | 0.05 | 3.39 | 3.56 | 3.76 | -0.19 | 0.46 | -0.46 | 2.131 | 0.838 | 88.31 | 18.9 |
| 10.5 | 4.05 | 4.05 | 4.04 | -0.02 | 0.16 | -0.11 | 3.16 | 3.55 | 3.34 | 0.08 | 0.33 | -0.27 | 2.156 | 0.777 | 82.65 | 18.3 |
| 10.6 | 4.61 | 4.24 | 4.40 | -0.09 | -0.19 | 0.28 | 3.36 | 3.76 | 3.73 | -0.05 | 0.45 | -0.46 | 2.250 | 0.803 | 86.26 | 19.8 |
| 10.7 | 5.15 | 4.87 | 5.26 | -0.22 | 0.25 | 0.35 | 3.87 | 4.08 | 3.93 | -0.20 | 0.29 | -0.39 | 2.403 | 0.824 | 89.41 | 21.6 |
| 10.8 | 2.93 | 5.61 | 4.70 | -1.08 | -0.94 | -0.69 | 10.50 | 7.49 | 6.87 | 1.08 | 2.70 | 1.73 | 2.627 | 1.577 | 172.60 | 32.8 |
| 10.9 | 3.46 | 1.64 | 2.73 | 0.23 | -0.04 | -0.13 | 5.79 | 6.07 | 6.66 | -0.07 | -0.65 | -1.50 | 2.158 | 1.430 | 158.01 | 27.9 |
| 11.0 | 1.47 | 2.80 | 2.40 | -0.29 | 0.72 | 0.27 | 5.45 | 4.24 | 5.06 | -0.67 | 0.37 | -0.48 | 1.952 | 1.260 | 140.49 | 24.5 |
| 11.1 | 2.04 | 2.69 | 2.80 | -0.05 | 0.04 | -0.01 | 3.79 | 4.05 | 4.74 | -0.61 | 0.16 | -0.34 | 1.923 | 1.090 | 122.65 | 20.8 |
| 11.2 | 2.78 | 3.10 | 3.00 | 0.36 | 0.08 | 0.12 | 4.23 | 4.57 | 5.24 | -0.58 | 0.43 | -0.14 | 2.062 | 1.136 | 128.90 | 22.6 |
| 11.3 | 2.90 | 3.15 | 3.01 | 0.29 | 0.42 | -0.23 | 3.88 | 4.14 | 4.62 | -0.42 | 0.30 | -0.14 | 2.025 | 1.040 | 119.14 | 20.9 |
| 11.4 | 3.26 | 3.40 | 3.07 | 0.39 | 0.34 | -0.44 | 4.31 | 4.76 | 5.23 | -0.21 | 0.83 | -0.59 | 2.123 | 1.122 | 129.69 | 22.8 |
| 11.5 | 3.49 | 3.59 | 3.16 | 0.42 | 0.01 | 0.09 | 4.91 | 5.44 | 5.89 | -0.34 | 1.11 | -1.11 | 2.215 | 1.222 | 142.42 | 24.9 |
| 11.6 | 3.34 | 2.64 | 2.12 | 0.63 | -0.56 | 0.62 | 5.37 | 5.73 | 6.39 | -0.31 | 1.07 | -1.10 | 2.136 | 1.365 | 160.43 | 27.1 |
| 11.7 | 3.09 | 2.66 | 2.25 | 0.55 | -0.91 | 0.77 | 5.66 | 5.74 | 6.18 | 0.04 | 0.84 | -0.84 | 2.133 | 1.373 | 162.81 | 27.5 |
| 11.8 | 2.85 | 2.49 | 1.81 | 0.46 | -1.07 | 0.91 | 5.81 | 6.42 | 6.35 | -0.04 | 0.36 | -0.70 | 2.123 | 1.458 | 174.39 | 29.1 |
| 11.9 | 2.51 | 2.00 | 1.60 | 0.45 | -0.83 | 1.10 | 6.10 | 6.39 | 6.39 | 0.28 | 0.14 | -0.03 | 2.080 | 1.512 | 182.38 | 30.0 |
| 12.0 | 1.91 | 1.39 | 1.18 | 0.28 | -0.53 | 0.63 | 6.32 | 6.44 | 6.50 | 0.05 | 0.13 | 0.25 | 2.011 | 1.597 | 194.21 | 31.0 |
| 12.1 | 1.20 | 0.69 | -0.20 | 0.72 | -0.76 | 0.45 | 6.61 | 7.03 | 6.38 | -0.19 | -0.41 | 0.28 | 1.906 | 1.751 | 214.77 | 34.4 |
| 12.2 | 0.42 | -0.64 | -0.43 | 0.35 | -0.55 | 0.35 | 6.23 | 6.04 | 5.58 | 0.35 | -0.31 | 0.35 | 1.694 | 1.756 | 217.19 | 35.0 |
| 12.3 | 0.08 | -0.67 | -0.58 | 0.35 | -0.40 | 0.03 | 6.26 | 5.18 | 5.29 | 0.34 | -0.32 | 0.20 | 1.613 | 1.730 | 215.62 | 34.7 |
| 12.4 | -0.29 | -0.46 | -0.48 | 0.06 | -0.32 | 0.13 | 5.63 | 4.71 | 4.81 | 0.50 | -0.49 | -0.20 | 1.526 | 1.655 | 207.98 | 33.2 |
| 12.5 | -0.48 | -0.66 | -0.44 | -0.17 | -0.16 | 0.20 | 5.41 | 4.50 | 4.52 | 0.27 | -0.37 | -0.03 | 1.468 | 1.638 | 207.50 | 33.1 |
| 12.6 | -0.78 | -0.53 | -0.48 | -0.08 | -0.08 | 0.17 | 5.10 | 4.37 | 4.79 | 0.18 | -0.24 | -0.11 | 1.448 | 1.642 | 209.67 | 33.3 |
| 12.7 | -0.52 | -0.61 | -0.77 | 0.01 | -0.04 | 0.27 | 4.94 | 4.13 | 4.49 | -0.02 | -0.27 | -0.02 | 1.402 | 1.612 | 207.48 | 33.0 |
| 12.8 | -1.23 | -0.70 | -0.94 | 0.03 | 0.02 | 0.30 | 4.62 | 4.01 | 4.08 | 0.14 | -0.17 | 0.07 | 1.301 | 1.628 | 211.14 | 34.5 |
| 12.9 | -1.29 | -0.44 | -0.81 | 0.17 | 0.07 | 0.17 | 4.38 | 4.07 | 4.01 | 0.03 | -0.27 | 0.10 | 1.302 | 1.594 | 208.44 | 33.6 |
| 13.0 | -0.96 | -0.58 | -0.83 | -0.03 | 0.00 | 0.25 | 3.86 | 3.93 | 3.95 | 0.24 | -0.07 | 0.02 | 1.266 | 1.546 | 203.74 | 32.8 |
| 13.1 | -1.07 | -0.74 | -1.00 | -0.02 | 0.09 | 0.11 | 3.92 | 3.93 | 3.88 | 0.00 | -0.04 | 0.05 | 1.241 | 1.574 | 209.00 | 33.8 |
| 13.2 | -1.13 | -0.85 | -1.04 | 0.16 | -0.07 | 0.23 | 3.63 | 3.55 | 3.67 | 0.07 | 0.06 | 0.05 | 1.172 | 1.543 | 206.48 | 34.0 |
| 13.3 | -1.20 | -0.85 | -0.99 | 0.15 | 0.07 | 0.26 | 3.25 | 3.42 | 3.40 | -0.07 | -0.15 | 0.10 | 1.117 | 1.503 | 202.67 | 33.8 |
| 13.4 | -1.07 | -0.80 | -1.16 | 0.28 | 0.13 | 0.12 | 3.26 | 3.41 | 3.21 | 0.14 | 0.05 | 0.08 | 1.102 | 1.492 | 202.68 | 33.9 |
| 13.5 | -1.16 | -0.95 | -1.14 | 0.10 | -0.04 | 0.25 | 3.07 | 3.30 | 3.13 | 0.16 | 0.07 | 0.18 | 1.063 | 1.489 | 203.74 | 34.5 |
| 14.0 | -0.78 | -0.53 | -0.68 | -0.08 | 0.01 | 0.03 | 2.50 | 2.71 | 2.35 | 0.23 | 0.08 | 0.13 | 0.985 | 1.279 | 181.48 | 29.4 |
| 14.5 | -0.47 | -0.57 | -0.45 | -0.03 | -0.11 | 0.00 | 2.24 | 2.33 | 2.18 | 0.11 | 0.08 | 0.12 | 0.952 | 1.184 | 173.98 | 26.9 |
| 15.0 | -0.37 | -0.61 | -0.34 | -0.10 | -0.09 | -0.12 | 2.18 | 2.12 | 2.05 | 0.08 | 0.00 | 0.05 | 0.928 | 1.140 | 173.31 | 26.0 |
| 15.5 | -0.56 | -0.74 | -0.67 | -0.05 | -0.19 | 0.02 | 1.99 | 1.88 | 1.85 | -0.04 | -0.07 | 0.06 | 0.825 | 1.156 | 181.57 | 29.5 |
| 16.0 | -0.59 | -0.54 | -0.52 | 0.03 | -0.06 | 0.13 | 1.80 | 1.63 | 1.72 | -0.04 | -0.19 | 0.11 | 0.792 | 1.085 | 175.91 | 28.1 |
| 16.5 | -0.60 | -0.58 | -0.57 | 0.09 | 0.06 | -0.01 | 1.51 | 1.42 | 1.49 | 0.03 | -0.16 | 0.12 | 0.710 | 1.041 | 174.14 | 29.3 |
| 17.0 | -0.62 | -0.60 | -0.54 | -0.05 | 0.09 | -0.15 | 1.38 | 1.35 | 1.27 | 0.07 | -0.08 | 0.09 | 0.661 | 1.010 | 174.09 | 29.9 |
| 17.5 | -0.55 | -0.51 | -0.54 | -0.02 | 0.08 | -0.10 | 1.15 | 1.10 | 1.12 | 0.02 | -0.03 | -0.03 | 0.597 | 0.941 | 166.93 | 30.5 |
| 18.0 | -0.43 | -0.37 | -0.38 | -0.01 | 0.04 | -0.03 | 0.88 | 0.91 | 0.88 | -0.01 | 0.03 | -0.05 | 0.538 | 0.827 | 150.84 | 29.5 |
| 18.5 | -0.33 | -0.28 | -0.32 | 0.01 | 0.02 | 0.00 | 0.82 | 0.84 | 0.87 | -0.01 | 0.05 | -0.05 | 0.541 | 0.777 | 145.68 | 27.4 |
| 19.0 | -0.24 | -0.27 | -0.23 | 0.00 | 0.01 | 0.02 | 0.74 | 0.73 | 0.74 | 0.00 | 0.02 | -0.01 | 0.514 | 0.713 | 137.34 | 26.6 |
| 19.5 | -0.16 | -0.13 | -0.13 | 0.03 | 0.00 | 0.01 | 0.71 | 0.71 | 0.74 | 0.01 | 0.00 | -0.01 | 0.545 | 0.661 | 130.57 | 22.8 |
| 20.0 | -0.11 | -0.10 | -0.13 | 0.01 | 0.03 | 0.03 | 0.64 | 0.62 | 0.63 | 0.00 | 0.01 | -0.02 | 0.514 | 0.613 | 124.29 | 23.0 |
| 20.5 | -0.05 | -0.02 | -0.05 | 0.02 | -0.03 | 0.05 | 0.58 | 0.63 | 0.60 | 0.00 | 0.03 | -0.02 | 0.532 | 0.569 | 118.15 | 20.3 |
| 21.0 | 0.04 | 0.02 | 0.02 | 0.02 | -0.01 | 0.04 | 0.57 | 0.60 | 0.58 | 0.01 | 0.01 | 0.03 | 0.552 | 0.527 | 112.17 | 17.9 |
| 21.5 | -0.03 | -0.01 | -0.03 | -0.02 | -0.02 | 0.02 | 0.55 | 0.62 | 0.59 | -0.01 | 0.01 | 0.03 | 0.530 | 0.550 | 119.95 | 19.9 |
| 22.0 | 0.03 | -0.01 | 0.01 | 0.01 | -0.04 | 0.01 | 0.49 | 0.54 | 0.49 | -0.01 | 0.00 | 0.03 | 0.508 | 0.498 | 111.05 | 19.5 |
| 22.5 | 0.02 | 0.00 | 0.03 | 0.00 | -0.02 | 0.00 | 0.48 | 0.51 | 0.50 | -0.03 | -0.06 | 0.10 | 0.509 | 0.491 | 111.92 | 19.5 |
| 23.0 | 0.03 | 0.04 | 0.03 | -0.01 | 0.02 | 0.00 | 0.40 | 0.36 | 0.37 | 0.01 | -0.03 | 0.02 | 0.452 | 0.417 | 97.23 | 20.7 |
| 23.5 | 0.08 | 0.09 | 0.07 | 0.01 | 0.00 | 0.01 | 0.31 | 0.31 | 0.29 | 0.00 | -0.01 | 0.02 | 0.444 | 0.341 | 81.19 | 19.4 |
| 24.0 | 0.12 | 0.12 | 0.12 | -0.01 | 0.00 | -0.01 | 0.27 | 0.27 | 0.26 | 0.01 | -0.01 | 0.02 | 0.452 | 0.291 | 70.80 | 17.6 |
| 24.5 | 0.17 | 0.18 | 0.19 | 0.00 | 0.00 | 0.00 | 0.24 | 0.23 | 0.23 | 0.01 | -0.01 | 0.01 | 0.488 | 0.241 | 59.87 | 14.1 |
| 25.0 | 0.21 | 0.21 | 0.21 | -0.01 | 0.00 | -0.01 | 0.22 | 0.21 | 0.21 | 0.00 | -0.01 | 0.02 | 0.504 | 0.211 | 53.48 | 12.6 |

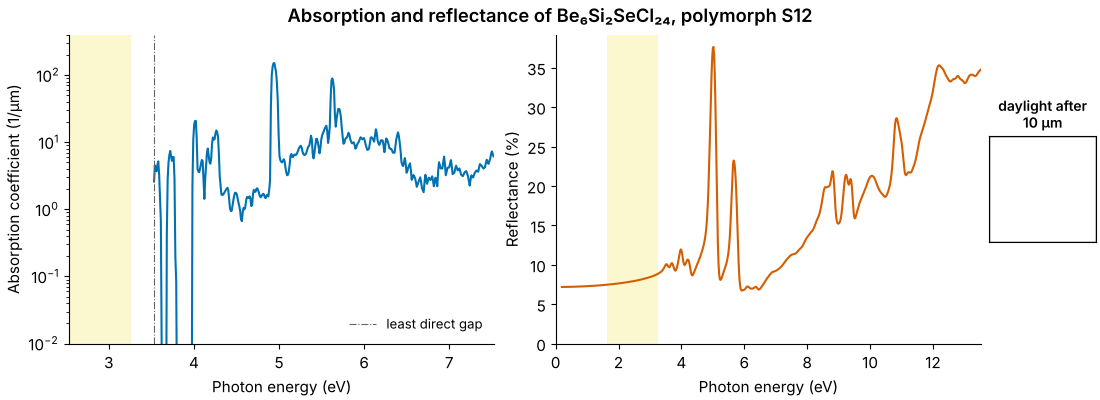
The absorption coefficient of the mean permittivity (left), and the reflectance face on as a mean over polarisations, smoothed by 0.05 eV (middle), moved up by 0.78 eV to HSE06's gap. Yellow marks the visible range. The square is the colour of daylight after 10 µm of the crystal, with no loss to reflection.

Daylight that has passed 10 µm of the crystal has the CIELAB coordinates L* 100, a* 0, b* 0, which is colourless. With no shift it has L* 100, a* -12, b* 25, which is yellow-green. Daylight and the eye are the CIE's standards, D65 and the observer of 1931. Excitons, which are left out, absorb below the gap, and so could colour it.

These are the most prominent peaks of the mean ε₂ between bands below 14 eV, after smoothing by 0.1 eV. The shares are those of the transitions within 0.25 eV of each, by the shells on which they start and end.

| Energy (eV) | ε₂ | Largest shares |
| --- | --- | --- |
| 4.92 | 2.99 | Cl p → Se p 48% and Cl p → Cl p 33% |
| 5.62 | 1.76 | Cl p → Se p 53% and Cl p → Cl p 36% |
| 8.80 | 3.04 | Cl p → Si p 31%, Cl p → Cl p 28% and Cl p → Cl s 9% |
| 10.12 | 4.09 | Cl p → Be p 28%, Cl p → Cl p 24% and Cl p → Si p 14% |
| 10.88 | 5.81 | Cl p → Be p 27%, Cl p → Cl p 24% and Cl p → Be s 12% |
| 12.04 | 6.55 | Cl p → Be p 31%, Cl p → Cl p 26% and Cl p → Be s 10% |

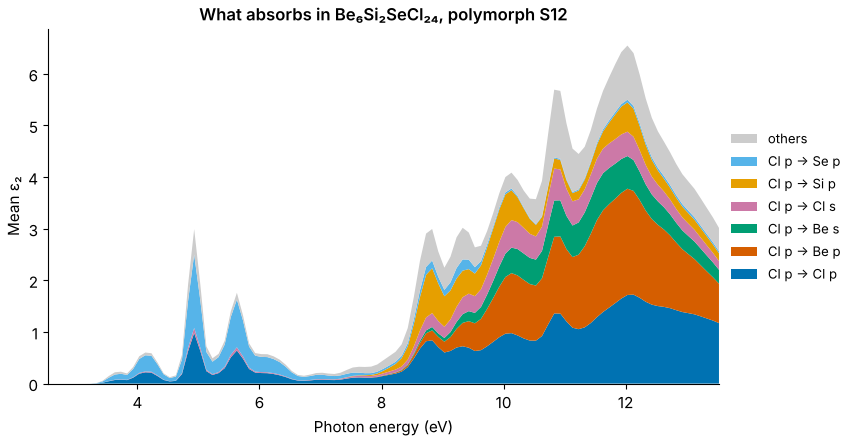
The mean ε₂, moved up by 0.78 eV to HSE06's gap, smoothed by 0.1 eV and split by the shells on which its transitions start and end. The shares are those at the coarser mesh's points, by the states' weights in the atoms' spheres.

#### Energy loss and films

A fast electron loses energy in proportion to −Im(1/ε), which peaks at a plasmon, where ε₁ passes through zero. A peak at which ε₁ stays far from zero comes from transitions between bands, and the main plasmon can lie above the range shown. Local fields, which are left out, move such peaks, and transitions above 30 eV count here only by their static part. The curve is highest near the end of its range, and isn't reliable there, since local fields can damp such a rise strongly and the calculated bands are running out.

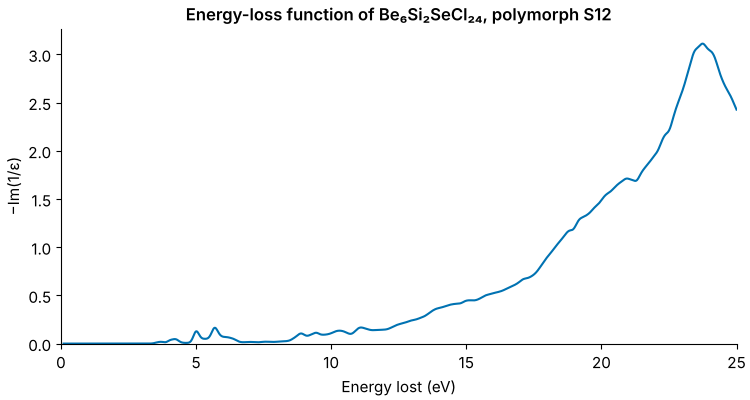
The loss function of the mean permittivity, as fast electrons would see it at small angles, moved up by 0.78 eV to HSE06's gap, smoothed by 0.1 eV.

| Peak (eV) | −Im(1/ε) | ε₁ there | ε₂ there |
| --- | --- | --- | --- |
| 23.74 | 3.11 | 0.10 | 0.29 |

A free-standing film of thickness d passes the share |(1 − r²) e^(iδ) / (1 − r² e^(2iδ))|² of the light, with r = (√ε − 1)/(√ε + 1) and δ = 2π √ε d/λ. The table gives it in %, for the mean permittivity.

| Wavelength (nm) | 50 nm | 200 nm | 1000 nm |
| --- | --- | --- | --- |
| 193 | 61.7 | 15.8 | 0.0 |
| 248 | 68.1 | 20.6 | 0.0 |
| 355 | 67.6 | 89.8 | 85.9 |
| 405 | 71.5 | 87.9 | 99.9 |
| 486 | 76.0 | 72.8 | 76.5 |
| 589 | 80.9 | 88.9 | 100.0 |
| 656 | 83.5 | 98.2 | 77.2 |
| 1064 | 92.4 | 79.0 | 83.6 |
| 1550 | 96.1 | 75.3 | 86.3 |
| 2500 | 98.5 | 83.6 | 77.3 |

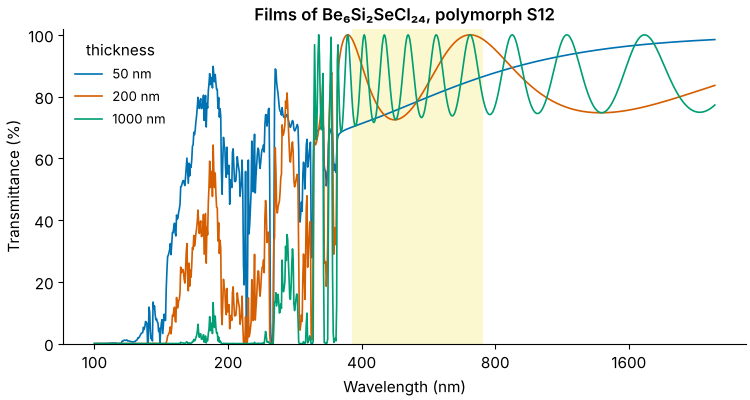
The transmittance of free-standing films of fine grains, with their interference fringes, moved up by 0.78 eV to HSE06's gap. Yellow marks the visible range.

#### Refractive index

Under the gap the principal indices are the roots of the tensor's eigenvalues, and the birefringence is the greatest less the least. The lattice's part, which lowers the index in the infrared, is left out.

| Wavelength (nm) | Least | Middle | Greatest | Mean | Birefringence |
| --- | --- | --- | --- | --- | --- |
| 405 | 1.772 | 1.786 | 1.913 | 1.824 | 0.141 |
| 486 | 1.745 | 1.756 | 1.860 | 1.787 | 0.115 |
| 589 | 1.730 | 1.739 | 1.831 | 1.767 | 0.100 |
| 656 | 1.725 | 1.733 | 1.820 | 1.759 | 0.095 |
| 1064 | 1.711 | 1.718 | 1.795 | 1.742 | 0.084 |
| 1550 | 1.707 | 1.714 | 1.788 | 1.736 | 0.080 |
| 2500 | 1.705 | 1.711 | 1.784 | 1.733 | 0.079 |
| 5000 | 1.704 | 1.710 | 1.782 | 1.732 | 0.078 |

The Abbe number is (n₅₈₉ − 1)/(n₄₈₆ − n₆₅₆) = 0.7667/0.02794 = 27. Infrared phonons and excitons, which are missing, would both lower it.

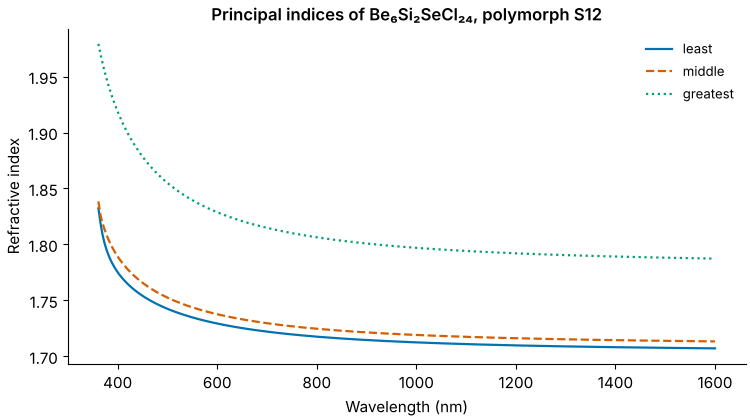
The three principal refractive indices where the crystal doesn't absorb by direct transitions, moved up by 0.78 eV to HSE06's gap. The lattice's part is left out.

Up to 2.65 eV the mean permittivity fits Sellmeier's form n² = 2.2484 + 0.7519 λ²/(λ² − 0.04887), with λ in µm, and misses by 1.9e-04 as a root mean square. From it come the group index, n − λ dn/dλ, and the dispersion of the group velocity, λ³/(2πc²) d²n/dλ². The lattice's part, which turns the dispersion negative in the infrared, is left out.

| Wavelength (nm) | Index | Group index | Dispersion (fs²/mm) |
| --- | --- | --- | --- |
| 486 | 1.788 | 1.926 | 472 |
| 589 | 1.767 | 1.849 | 306 |
| 656 | 1.760 | 1.821 | 249 |
| 1064 | 1.742 | 1.762 | 122 |
| 1550 | 1.737 | 1.746 | 78 |
| 2500 | 1.734 | 1.737 | 46 |

#### Excitons

The gap is indirect, so this is the exciton between the two band edges, and not the one that light makes directly. The band structure's run gave the edges' curvatures along x, y and z, as inverse masses in units of the free electron's: 0.063, 0.010, 0.126 for holes and 0.189, 0.021, 0.042 for electrons. Their means are 0.066 and 0.084, so the reduced mass is μ = 1/(0.066 + 0.084) = 6.652. With the electronic permittivity ε = 3.00, the hydrogen model binds an exciton by 13.606 eV × μ/ε² = 10055 meV, at a radius of 0.529 Å × ε/μ = 0.2 Å. That radius is under 8 Å, the least at which the model is trusted here, so the number only says that the exciton is tightly bound.

#### As a solar absorber

A film of thickness d with a mirror behind it absorbs the share 1 − exp(−2αd) of each energy in the standard spectrum AM1.5G (ASTM G173, 1000 W/m²), which gives its short-circuit current J. Its dark current is taken as the emission of a perfect absorber with its gap of 3.5127 eV, without spin–orbit coupling, at 300 K: J₀ = 2πq (kT)³ (x² + 2x + 2) exp(−x)/(h³c²) = 5.00e-53 mA/cm², with q the electron's charge and x the gap over kT. So a weak edge lowers the current, and isn't allowed to raise the open-circuit voltage, V = kT ln(J/J₀ + 1)/q. The efficiency is the greatest power on the diode's curve, J × V × the fill factor, over the sunlight's. All the sunlight above the gap would give 0.4 mA/cm² and 1.2%, which is Shockley and Queisser's limit. Defects, reflection and transport are left out.

| Thickness (nm) | J (mA/cm²) | Share of the light above the gap (%) | V (V) | Fill factor | Efficiency (%) |
| --- | --- | --- | --- | --- | --- |
| 50 | 0.07 | 18 | 3.046 | 0.951 | 0.2 |
| 100 | 0.12 | 29 | 3.058 | 0.952 | 0.3 |
| 200 | 0.17 | 40 | 3.067 | 0.952 | 0.5 |
| 500 | 0.20 | 49 | 3.072 | 0.952 | 0.6 |
| 1000 | 0.22 | 52 | 3.074 | 0.952 | 0.6 |
| 2000 | 0.23 | 54 | 3.075 | 0.952 | 0.7 |
| 5000 | 0.23 | 56 | 3.076 | 0.952 | 0.7 |

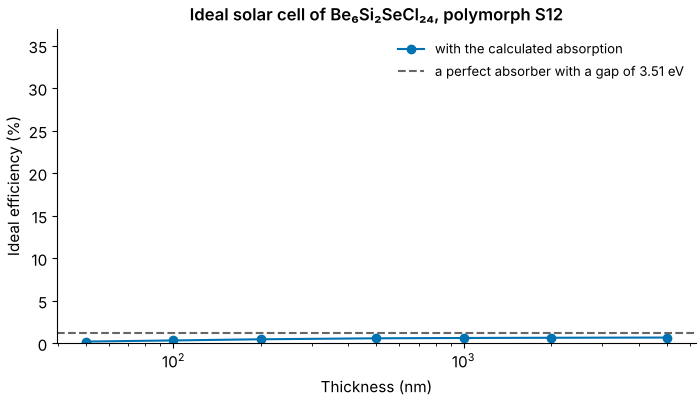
An ideal solar cell's efficiency against the film's thickness, with two passes of the light and a perfect absorber's dark current.

#### Error bars

Each value was found again from the coarser mesh's spectrum, and with the gap raised by its own error bar. Its error bar is the root of the sum of the two changes' squares. That covers the sampling of the Brillouin zone alone. The last column has each value with r²SCAN+rVV10's own gap, and so shows how much it hangs on the functional. Neither covers excitons, local fields or the lattice's motion.

|  | Finer mesh | Coarser mesh | Gap raised by its error bar | ± | With no shift |
| --- | --- | --- | --- | --- | --- |
| Mean electronic permittivity after the shift | 3.000 | 2.985 | 3.000 | 0.015 | 3.174 |
| Least principal permittivity | 2.903 | 2.889 | 2.903 | 0.014 | 3.053 |
| Greatest principal permittivity | 3.174 | 3.166 | 3.173 | 0.008 | 3.389 |
| Mean index at 589 nm | 1.7667 | 1.7622 | 1.7666 | 0.0045 | 1.8368 |
| Birefringence at 589 nm without local fields | 0.1004 | 0.1030 | 0.1004 | 0.0026 | 0.1357 |
| Abbe number | 27.4 | 27.4 | 27.5 | 0.1 | 13.8 |
| Energy at which absorption first reaches 1 per µm (eV) | 3.531 | 3.531 | 3.534 | 0.002 | 2.751 |
| Absorption 0.5 eV above the least direct gap (1/µm) | 12.85 | 13.63 | 11.95 | 1.20 | 10.27 |
| Absorption 1 eV above the least direct gap (1/µm) | 1.15 | 1.16 | 1.15 | 0.02 | 0.94 |
| Ideal solar efficiency of a 500 nm film (%) | 0.60 | 0.60 | 0.62 | 0.02 | 4.53 |
| Ideal solar efficiency of a 2 µm film (%) | 0.66 | 0.68 | 0.70 | 0.05 | 5.18 |
| Solar limit of a perfect absorber with the same gap (%) | 1.23 | 1.23 | 1.22 | 0.01 | 8.25 |
| Reflectance at 589 nm (%) | 7.68 | 7.62 | 7.68 | 0.06 | 8.71 |

The error bar of HSE06's gaps is the 0.0024 eV between its two meshes, and covers the mesh alone.

#### Limits

The shift rests on HSE06. Another hybrid can give another gap, which the error bars don't cover.

The exciton's radius is too small for the hydrogen model, so its binding is only a rough size.

Local fields differ between the axes, so they can change the birefringence by far more than its error bar here. A self-consistent response to a field includes them, and this spectrum doesn't.



Further known sources of error: the limited number of empty bands.

## Carrier masses of Be6Si2SeCl24 (S12)

The bands are VASP's, in r²SCAN, with a Hubbard U where the polymorph has one.

The values are those of state S12, which stands for the polymorph.

### The bands

The cell, in Å, is the one relaxed in r²SCAN+rVV10, with 33 atoms. Tensors below are in its Cartesian frame, directions in square brackets are the nearest short multiples of its vectors, within 8°, and k-points are fractions of its reciprocal vectors.

```
    6.1585     0.0066     0.0049
    1.8924    11.6488    -0.0247
    2.3022     3.4607    11.4742
```

The density was found in r²SCAN without spin–orbit coupling, in VASP, with plane waves to 500 eV on a 4×3×3 mesh. rVV10, which serves the forces, is left out.

VASP printed these iterations, with the energy, its change and the residuals:

```
       N       E                     dE             d eps       ncg     rms          rms(c)
DAV:   1    -0.248118762292E+03   -0.24812E+03   -0.56652E+00  5412   0.857E+00    0.474E+00
DAV:   2    -0.248083885345E+03    0.34877E-01   -0.27241E-01  5636   0.152E+00    0.303E+00
DAV:   3    -0.248077460694E+03    0.64247E-02   -0.87310E-02  5588   0.909E-01    0.516E-01
DAV:   4    -0.248077335217E+03    0.12548E-03   -0.18725E-02  5788   0.434E-01    0.259E-01
DAV:   5    -0.248076928106E+03    0.40711E-03   -0.32343E-03  5692   0.152E-01    0.144E-01
DAV:   6    -0.248076675338E+03    0.25277E-03   -0.27612E-04  5724   0.625E-02    0.674E-02
DAV:   7    -0.248076477593E+03    0.19775E-03   -0.22839E-04  5436   0.748E-02    0.323E-02
DAV:   8    -0.248076453037E+03    0.24556E-04   -0.29797E-04  5444   0.505E-02    0.307E-02
DAV:   9    -0.248076439176E+03    0.13860E-04   -0.59982E-05  3564   0.313E-02    0.184E-02
DAV:  10    -0.248076431840E+03    0.73365E-05   -0.28472E-05  3844   0.243E-02    0.116E-02
DAV:  11    -0.248076432889E+03   -0.10488E-05   -0.21091E-05  2884   0.134E-02
   1 F= -.24807643E+03 E0= -.24807643E+03  d E =-.255970E-18
```

Transport needs the bands' slopes within a few kT of each edge, which a uniform mesh smooths over where a valley is narrow. So the levels were found on an 8×4×4 mesh. No band bends sharply enough near an edge to need a finer spacing there. The mesh has 68 distinct k-points. 15 valence and 2 conduction bands come within 1.2 eV of the edges, and BoltzTraP2 fitted each by a Fourier series that reaches 89 Å in real space. The density, the levels and the fit took 1148 s on 16 CPUs (AMD EPYC).

These are the levels in eV that VASP returned at those k-points, beginning with the nearest to either edge. V1 is the highest valence level and C1 the lowest conduction level.

| k | V3 | V2 | V1 | C1 | C2 |
| --- | --- | --- | --- | --- | --- |
| (0.5, 0.5, 0.5) | −0.5404 | −0.4813 | −0.0398 | 2.7258 | 2.9634 |
| (0, 0.25, 0.5) | −0.5353 | −0.4442 | −0.0132 | 2.7983 | 2.9055 |
| (0, 0.5, 0.5) | −0.5224 | −0.4468 | −0.0132 | 2.7983 | 2.9059 |
| (0, 0, 0.5) | −0.5465 | −0.4425 | −0.0133 | 2.7983 | 2.9050 |
| (0.5, 0.25, 0.25) | −0.5406 | −0.4957 | −0.0285 | 2.7277 | 2.9643 |
| (0.5, 0.25, 0.5) | −0.5483 | −0.4953 | −0.0366 | 2.7278 | 2.9640 |
| (0.5, 0.5, 0.25) | −0.5336 | −0.4827 | −0.0319 | 2.7282 | 2.9636 |
| (0.125, 0, −0.25) | −0.5481 | −0.4468 | −0.0160 | 2.7884 | 2.9125 |
| (0.125, −0.25, −0.25) | −0.5527 | −0.4528 | −0.0163 | 2.7888 | 2.9131 |
| (0.5, 0, 0) | −0.5546 | −0.5080 | −0.0211 | 2.7296 | 2.9653 |
| (0.5, 0, 0.25) | −0.5581 | −0.5086 | −0.0273 | 2.7296 | 2.9650 |
| (0.5, 0, 0.5) | −0.5624 | −0.5099 | −0.0335 | 2.7297 | 2.9647 |
| (0.125, 0.25, −0.25) | −0.5253 | −0.4473 | −0.0171 | 2.7878 | 2.9129 |
| (0.25, 0, −0.25) | −0.5504 | −0.4674 | −0.0171 | 2.7647 | 2.9347 |
| (0.125, 0, 0.5) | −0.5622 | −0.4444 | −0.0174 | 2.7890 | 2.9142 |
| (0.125, −0.25, 0.5) | −0.5533 | −0.4493 | −0.0174 | 2.7883 | 2.9148 |
| (0.5, 0.25, 0) | −0.5366 | −0.4956 | −0.0226 | 2.7301 | 2.9645 |
| (0.5, 0.25, −0.25) | −0.5432 | −0.4948 | −0.0306 | 2.7301 | 2.9643 |
| (0.125, 0.5, −0.25) | −0.5227 | −0.4542 | −0.0175 | 2.7883 | 2.9135 |
| (0.125, 0.25, 0.5) | −0.5314 | −0.4500 | −0.0178 | 2.7892 | 2.9142 |
| (0.5, 0.5, 0) | −0.5280 | −0.4833 | −0.0240 | 2.7305 | 2.9638 |
| (0.125, 0.5, 0.5) | −0.5252 | −0.4551 | −0.0179 | 2.7885 | 2.9148 |
| (0.25, −0.25, −0.25) | −0.5581 | −0.4721 | −0.0185 | 2.7648 | 2.9351 |
| (0.25, 0.25, −0.25) | −0.5246 | −0.4585 | −0.0187 | 2.7649 | 2.9344 |
| (0.25, 0.5, −0.25) | −0.5267 | −0.4622 | −0.0201 | 2.7650 | 2.9348 |
| (0, 0.5, 0.25) | −0.5148 | −0.4549 | −0.0204 | 2.7967 | 2.9046 |
| (0, 0.25, 0.25) | −0.5341 | −0.4549 | −0.0208 | 2.7980 | 2.9037 |
| (0.375, 0, 0) | −0.5475 | −0.4995 | −0.0208 | 2.7403 | 2.9563 |
| (0, 0.25, −0.25) | −0.5239 | −0.4493 | −0.0212 | 2.7967 | 2.9042 |
| (0, 0, 0.25) | −0.5465 | −0.4504 | −0.0218 | 2.7980 | 2.9033 |
| (0.25, 0, 0) | −0.5371 | −0.4773 | −0.0220 | 2.7650 | 2.9341 |
| (0.375, 0.25, 0) | −0.5230 | −0.4883 | −0.0224 | 2.7397 | 2.9555 |
| (0.375, 0, −0.25) | −0.5557 | −0.4972 | −0.0227 | 2.7399 | 2.9563 |
| (0.375, −0.25, 0) | −0.5446 | −0.4898 | −0.0235 | 2.7411 | 2.9562 |
| (0.375, −0.25, −0.25) | −0.5477 | −0.4910 | −0.0235 | 2.7390 | 2.9561 |
| (0.25, −0.25, 0) | −0.5469 | −0.4785 | −0.0242 | 2.7656 | 2.9347 |
| (0.375, 0.5, 0.5) | −0.5300 | −0.4802 | −0.0365 | 2.7372 | 2.9554 |
| (0.25, 0.25, 0) | −0.5134 | −0.4694 | −0.0247 | 2.7636 | 2.9338 |
| (0.375, 0.25, −0.25) | −0.5288 | −0.4844 | −0.0247 | 2.7406 | 2.9554 |
| (0.375, 0.5, 0) | −0.5239 | −0.4782 | −0.0251 | 2.7406 | 2.9554 |
| (0.375, 0.5, 0.25) | −0.5291 | −0.4817 | −0.0359 | 2.7381 | 2.9556 |
| (0.25, 0, 0.5) | −0.5558 | −0.4694 | −0.0255 | 2.7654 | 2.9358 |
| (0.375, 0.5, −0.25) | −0.5258 | −0.4777 | −0.0256 | 2.7397 | 2.9552 |
| (0.375, −0.25, 0.5) | −0.5527 | −0.4931 | −0.0329 | 2.7383 | 2.9563 |
| (0.375, 0.25, 0.25) | −0.5253 | −0.4914 | −0.0326 | 2.7384 | 2.9557 |
| (0.25, −0.25, 0.5) | −0.5584 | −0.4751 | −0.0258 | 2.7639 | 2.9362 |
| (0.125, −0.25, 0) | −0.5388 | −0.4649 | −0.0262 | 2.7881 | 2.9122 |
| (0.375, 0.25, 0.5) | −0.5288 | −0.4887 | −0.0351 | 2.7392 | 2.9556 |
| (0.25, 0.5, 0) | −0.5197 | −0.4693 | −0.0269 | 2.7642 | 2.9344 |
| (0.125, 0, 0) | −0.5410 | −0.4593 | −0.0270 | 2.7885 | 2.9111 |
| (0.125, −0.25, 0.25) | −0.5410 | −0.4597 | −0.0273 | 2.7876 | 2.9139 |
| (0, 0.5, 0) | −0.5102 | −0.4664 | −0.0274 | 2.7952 | 2.9033 |
| (0.125, 0.5, 0) | −0.5136 | −0.4683 | −0.0275 | 2.7865 | 2.9126 |
| (0.25, 0.25, 0.5) | −0.5217 | −0.4654 | −0.0276 | 2.7651 | 2.9352 |
| (0.375, 0, 0.5) | −0.5565 | −0.5002 | −0.0315 | 2.7404 | 2.9565 |
| (0.375, −0.25, 0.25) | −0.5488 | −0.4937 | −0.0328 | 2.7405 | 2.9564 |
| (0.25, 0.5, 0.5) | −0.5244 | −0.4689 | −0.0279 | 2.7636 | 2.9356 |
| (0.125, 0.5, 0.25) | −0.5172 | −0.4674 | −0.0280 | 2.7867 | 2.9139 |
| (0.375, 0, 0.25) | −0.5487 | −0.5034 | −0.0295 | 2.7407 | 2.9565 |
| (0.125, 0.25, 0) | −0.5157 | −0.4617 | −0.0281 | 2.7868 | 2.9116 |
| (0.125, 0, 0.25) | −0.5523 | −0.4563 | −0.0284 | 2.7890 | 2.9128 |
| (0, 0.25, 0) | −0.5235 | −0.4625 | −0.0288 | 2.7964 | 2.9024 |
| (0.125, 0.25, 0.25) | −0.5194 | −0.4637 | −0.0290 | 2.7882 | 2.9128 |
| (0.25, 0, 0.25) | −0.5413 | −0.4808 | −0.0303 | 2.7657 | 2.9351 |
| (0, 0, 0) | −0.5498 | −0.4601 | −0.0305 | 2.7977 | 2.9015 |
| (0.25, −0.25, 0.25) | −0.5493 | −0.4833 | −0.0314 | 2.7647 | 2.9358 |
| (0.25, 0.25, 0.25) | −0.5114 | −0.4770 | −0.0336 | 2.7638 | 2.9346 |
| (0.25, 0.5, 0.25) | −0.5204 | −0.4768 | −0.0346 | 2.7628 | 2.9353 |

BoltzTraP2 returned −0.0132 eV for the valence band's top and 2.7258 eV for the conduction band's bottom. Their difference is a gap of 2.739 eV, against 2.733 eV in the run that relaxed the cell, which had rVV10 and other settings. A semilocal gap is too narrow, and a hybrid functional widens it by mixing in exact exchange. In separate runs in our DFT code, the dielectric-dependent hybrid of r²SCAN made this state's gap 2.463 eV wider than r²SCAN did, so for transport the two sides were moved that much further apart. That matters only for carriers that heat excites across it, and leaves the masses as they are.

A series can swing between its points, so 40 further k-points beside the edges were calculated and kept out of the fit:

| k | V1 calculated | V1 fitted | C1 calculated | C1 fitted |
| --- | --- | --- | --- | --- |
| (−0.005, 0.007, 0.482) | −0.0133 | −0.0133 | 2.7983 | 2.7983 |
| (0.014, −0.039, 0.487) | −0.0135 | −0.0135 | 2.7982 | 2.7982 |
| (−0.035, −0.024, −0.452) | −0.0147 | −0.0147 | 2.7976 | 2.7976 |
| (0.028, −0.102, −0.412) | −0.0138 | −0.0138 | 2.7979 | 2.7979 |
| (−0.005, 0.257, 0.482) | −0.0132 | −0.0132 | 2.7984 | 2.7983 |
| (0.014, 0.211, 0.487) | −0.0133 | −0.0134 | 2.7983 | 2.7983 |
| (−0.035, 0.226, −0.452) | −0.0145 | −0.0145 | 2.7972 | 2.7971 |
| (0.028, 0.148, −0.412) | −0.0139 | −0.0140 | 2.7976 | 2.7975 |
| (−0.005, −0.493, 0.482) | −0.0132 | −0.0132 | 2.7983 | 2.7983 |
| (0.014, 0.461, 0.487) | −0.0133 | −0.0133 | 2.7982 | 2.7982 |
| (−0.035, 0.476, −0.452) | −0.0144 | −0.0144 | 2.7973 | 2.7973 |
| (0.028, 0.398, −0.412) | −0.0139 | −0.0139 | 2.7976 | 2.7975 |
| (0.12, 0.007, −0.268) | −0.0157 | −0.0156 | 2.7892 | 2.7892 |
| (0.139, −0.039, −0.263) | −0.0154 | −0.0154 | 2.7863 | 2.7864 |
| (0.09, −0.024, −0.202) | −0.0191 | −0.0191 | 2.7929 | 2.7929 |
| (0.153, −0.102, −0.162) | −0.0182 | −0.0183 | 2.7842 | 2.7842 |
| (0.12, −0.243, −0.268) | −0.0159 | −0.0158 | 2.7896 | 2.7896 |
| (0.139, −0.289, −0.263) | −0.0162 | −0.0162 | 2.7867 | 2.7866 |
| (0.09, −0.274, −0.202) | −0.0189 | −0.0188 | 2.7931 | 2.7930 |
| (0.153, −0.352, −0.162) | −0.0197 | −0.0197 | 2.7841 | 2.7841 |
| (0.495, 0.007, −0.018) | −0.0211 | −0.0211 | 2.7296 | 2.7296 |
| (−0.486, −0.039, −0.013) | −0.0212 | −0.0211 | 2.7297 | 2.7297 |
| (0.465, −0.024, 0.048) | −0.0217 | −0.0217 | 2.7307 | 2.7306 |
| (−0.472, −0.102, 0.088) | −0.0221 | −0.0221 | 2.7305 | 2.7305 |
| (0.495, 0.257, 0.232) | −0.0280 | −0.0280 | 2.7279 | 2.7278 |
| (−0.486, 0.211, 0.237) | −0.0269 | −0.0269 | 2.7282 | 2.7282 |
| (0.465, 0.226, 0.298) | −0.0315 | −0.0315 | 2.7285 | 2.7285 |
| (−0.472, 0.148, 0.338) | −0.0299 | −0.0301 | 2.7288 | 2.7288 |
| (0.495, 0.257, 0.482) | −0.0367 | −0.0367 | 2.7276 | 2.7276 |
| (−0.486, 0.211, 0.487) | −0.0355 | −0.0355 | 2.7282 | 2.7283 |
| (0.465, 0.226, −0.452) | −0.0359 | −0.0359 | 2.7295 | 2.7295 |
| (−0.472, 0.148, −0.412) | −0.0343 | −0.0343 | 2.7300 | 2.7300 |
| (0.495, −0.493, 0.232) | −0.0313 | −0.0313 | 2.7285 | 2.7285 |
| (−0.486, 0.461, 0.237) | −0.0303 | −0.0303 | 2.7283 | 2.7284 |
| (0.465, 0.476, 0.298) | −0.0354 | −0.0354 | 2.7280 | 2.7280 |
| (−0.472, 0.398, 0.338) | −0.0337 | −0.0337 | 2.7273 | 2.7274 |
| (0.495, −0.493, 0.482) | −0.0398 | −0.0398 | 2.7259 | 2.7258 |
| (−0.486, 0.461, 0.487) | −0.0395 | −0.0395 | 2.7260 | 2.7260 |
| (0.465, 0.476, −0.452) | −0.0388 | −0.0387 | 2.7271 | 2.7271 |
| (−0.472, 0.398, −0.412) | −0.0387 | −0.0385 | 2.7274 | 2.7274 |

Over all the bands, weighted by how near each level is to its edge, the root mean square miss is 0.1 meV. The series doesn't overshoot the calculated edges.

### Valleys and band edges

A valley is a minimum of a band's distance from the gap. Minima with a barrier of under 15 meV between them count as one valley, which is placed at a point of symmetry if it holds one, and its depth is that of its lowest point. These lie within 0.3 eV of their edge. Copies are those that symmetry makes, less any that are joined in that way, and more copies or bands hold more carriers at the same energy.

| Carriers | k | Depth (eV) | Copies | Bands |
| --- | --- | --- | --- | --- |
| holes | (0, 0.5, 0.5) | 0.000 | 1 | 1 |
| electrons | (0.5, 0.5, 0.5) | 0.000 | 1 | 1 |
| electrons | (0, 0, 0) | 0.176 | 1 | 1 |

The highest valence band is 0.03 eV wide among the calculated points, and the lowest conduction band 0.07 eV.

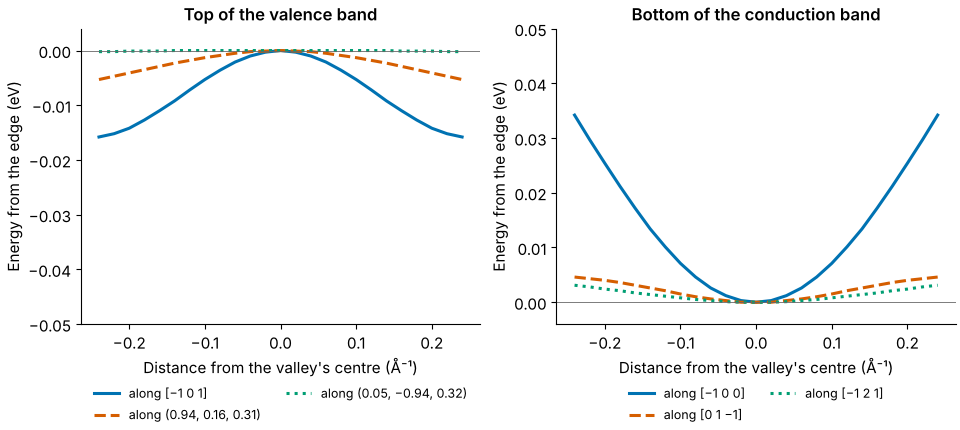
The interpolated bands of Be6Si2SeCl24 (S12) near each edge, in r²SCAN, along the three principal axes of that side's conductivity. Thick lines are the band at the edge, and thin ones any of the next three that come into view. The two panels have their own scales.

The band at the holes' edge, in eV from that edge, through k = (0, 0.5, 0.5):

| Distance (Å⁻¹) | Along [−1 0 1] | Along (0.94, 0.16, 0.31) | Along (0.05, −0.94, 0.32) |
| --- | --- | --- | --- |
| −0.24 | −0.0158 | −0.0053 | −0.0002 |
| −0.22 | −0.0152 | −0.0047 | −0.0002 |
| −0.20 | −0.0142 | −0.0041 | −0.0001 |
| −0.18 | −0.0127 | −0.0035 | −0.0001 |
| −0.16 | −0.0110 | −0.0029 | −0.0001 |
| −0.14 | −0.0092 | −0.0023 | 0.0000 |
| −0.12 | −0.0072 | −0.0018 | 0.0000 |
| −0.10 | −0.0053 | −0.0013 | 0.0000 |
| −0.08 | −0.0036 | −0.0009 | 0.0000 |
| −0.06 | −0.0021 | −0.0005 | 0.0000 |
| −0.04 | −0.0010 | −0.0002 | 0.0000 |
| −0.02 | −0.0003 | −0.0001 | 0.0000 |
| 0.00 | 0.0000 | 0.0000 | 0.0000 |
| 0.02 | −0.0003 | −0.0001 | 0.0000 |
| 0.04 | −0.0010 | −0.0002 | 0.0000 |
| 0.06 | −0.0021 | −0.0005 | 0.0000 |
| 0.08 | −0.0036 | −0.0009 | 0.0000 |
| 0.10 | −0.0053 | −0.0013 | 0.0000 |
| 0.12 | −0.0072 | −0.0018 | 0.0000 |
| 0.14 | −0.0092 | −0.0023 | 0.0000 |
| 0.16 | −0.0110 | −0.0029 | −0.0001 |
| 0.18 | −0.0127 | −0.0035 | −0.0001 |
| 0.20 | −0.0142 | −0.0041 | −0.0001 |
| 0.22 | −0.0152 | −0.0047 | −0.0002 |
| 0.24 | −0.0158 | −0.0053 | −0.0002 |

Its rise is its mean move away from the gap at ±0.04 Å⁻¹, and a parabola has m/mₑ = 3.81 eV Å² × k² over that rise. These masses are the fitted series' at this one point, and the next section's average over all the warm carriers.

| Along | Rise (meV) | Mass (mₑ) |
| --- | --- | --- |
| [−1 0 1] | 1.00 | 6.1 |
| (0.94, 0.16, 0.31) | 0.20 | flat |
| (0.05, −0.94, 0.32) | 0.00 | flat |

The band at the electrons' edge, in eV from that edge, through k = (0.5, 0.5, 0.5):

| Distance (Å⁻¹) | Along [−1 0 0] | Along [0 1 −1] | Along [−1 2 1] |
| --- | --- | --- | --- |
| −0.24 | 0.0342 | 0.0046 | 0.0031 |
| −0.22 | 0.0297 | 0.0043 | 0.0028 |
| −0.20 | 0.0254 | 0.0040 | 0.0024 |
| −0.18 | 0.0212 | 0.0036 | 0.0021 |
| −0.16 | 0.0172 | 0.0031 | 0.0017 |
| −0.14 | 0.0134 | 0.0026 | 0.0014 |
| −0.12 | 0.0101 | 0.0021 | 0.0011 |
| −0.10 | 0.0071 | 0.0015 | 0.0008 |
| −0.08 | 0.0046 | 0.0010 | 0.0005 |
| −0.06 | 0.0026 | 0.0006 | 0.0003 |
| −0.04 | 0.0012 | 0.0003 | 0.0001 |
| −0.02 | 0.0003 | 0.0000 | 0.0000 |
| 0.00 | 0.0000 | 0.0000 | 0.0000 |
| 0.02 | 0.0003 | 0.0000 | 0.0000 |
| 0.04 | 0.0012 | 0.0003 | 0.0001 |
| 0.06 | 0.0026 | 0.0006 | 0.0003 |
| 0.08 | 0.0046 | 0.0010 | 0.0005 |
| 0.10 | 0.0071 | 0.0015 | 0.0008 |
| 0.12 | 0.0101 | 0.0021 | 0.0011 |
| 0.14 | 0.0134 | 0.0026 | 0.0014 |
| 0.16 | 0.0172 | 0.0031 | 0.0017 |
| 0.18 | 0.0212 | 0.0036 | 0.0021 |
| 0.20 | 0.0254 | 0.0040 | 0.0024 |
| 0.22 | 0.0297 | 0.0043 | 0.0028 |
| 0.24 | 0.0342 | 0.0046 | 0.0031 |

Its rises and masses are found in the same way.

| Along | Rise (meV) | Mass (mₑ) |
| --- | --- | --- |
| [−1 0 0] | 1.20 | 5.1 |
| [0 1 −1] | 0.30 | 20 |
| [−1 2 1] | 0.10 | flat |

### Effective masses

The mass that counts for conduction averages over every valley and band that the carriers occupy. With one time τ between collisions, σ = ne²τ/m, so the calculated σ/τ and n give the tensor 1/m without any knowledge of τ.

For holes at 300 K, BoltzTraP2 returned these densities and conductivities, with σ/τ in 10¹⁶ S/(m s):

| Fermi level into the band (eV) | Holes per cm³ | xx | xy | xz | yy | yz | zz |
| --- | --- | --- | --- | --- | --- | --- | --- |
| −0.300 | 1.42×10¹⁶ | 0.0002 | −0.0001 | −0.0002 | 0.0001 | 0.0002 | 0.0007 |
| −0.280 | 3.07×10¹⁶ | 0.0004 | −0.0002 | −0.0005 | 0.0002 | 0.0005 | 0.0015 |
| −0.260 | 6.66×10¹⁶ | 0.0008 | −0.0004 | −0.0011 | 0.0005 | 0.0010 | 0.0033 |
| −0.240 | 1.44×10¹⁷ | 0.0017 | −0.0008 | −0.0025 | 0.0011 | 0.0022 | 0.0071 |
| −0.220 | 3.13×10¹⁷ | 0.0036 | −0.0017 | −0.0053 | 0.0024 | 0.0047 | 0.0153 |
| −0.200 | 6.79×10¹⁷ | 0.0079 | −0.0036 | −0.0116 | 0.0051 | 0.0102 | 0.0332 |
| −0.180 | 1.47×10¹⁸ | 0.0171 | −0.0079 | −0.0251 | 0.0111 | 0.0220 | 0.0720 |
| −0.160 | 3.18×10¹⁸ | 0.0370 | −0.0171 | −0.0543 | 0.0240 | 0.0477 | 0.1558 |
| −0.140 | 6.89×10¹⁸ | 0.0800 | −0.0369 | −0.1172 | 0.0518 | 0.1030 | 0.3366 |
| −0.120 | 1.49×10¹⁹ | 0.1721 | −0.0795 | −0.2524 | 0.1116 | 0.2217 | 0.7247 |
| −0.100 | 3.20×10¹⁹ | 0.3674 | −0.1698 | −0.5390 | 0.2386 | 0.4736 | 1.5481 |
| −0.080 | 6.83×10¹⁹ | 0.7711 | −0.3566 | −1.1315 | 0.5022 | 0.9950 | 3.2518 |

Between those rows, the 1.0×10¹⁷ holes per cm³ of a net doping of 10¹⁷ have this σ/τ, in the same unit:

```
    0.001164    -0.000537    -0.001706
   -0.000537     0.000754     0.001498
   -0.001706     0.001498     0.004898
```

Dividing by ne²/mₑ = 0.2818, also in that unit, gives 1/m in 1/mₑ:

```
    0.00413    -0.00191    -0.00605
   -0.00191     0.00268     0.00532
   -0.00605     0.00532     0.01738
```

Its principal masses are over 30 along [−1 0 1], over 30 along (0.94, 0.16, 0.31) and over 30 along (−0.05, 0.94, −0.32). The conductivity mass of grains side by side is their harmonic mean, 124 mₑ, which says only that the band is flat and its carriers are localised. The Fermi level lies 0.250 eV from the edge, inside the gap, where one parabolic band of free electrons would hold 1.61×10¹⁵ per cm³. The density-of-states mass is therefore (1.00×10¹⁷/1.61×10¹⁵)^(2/3) = 15.7 mₑ.

With four different tenths of the k-points left out of the fit, though never the two at the edges, the conductivity mass is 125.3, 125.0, 125.0 and 125.0. Its largest change, 1.2 mₑ, is taken as the error from the sampling.

For electrons at 300 K, BoltzTraP2 returned these densities and conductivities, with σ/τ in 10¹⁶ S/(m s):

| Fermi level into the band (eV) | Electrons per cm³ | xx | xy | xz | yy | yz | zz |
| --- | --- | --- | --- | --- | --- | --- | --- |
| −0.290 | 1.12×10¹⁶ | 0.0031 | 0.0000 | 0.0000 | 0.0000 | 0.0000 | 0.0000 |
| −0.270 | 2.44×10¹⁶ | 0.0067 | 0.0000 | 0.0000 | 0.0000 | 0.0000 | 0.0000 |
| −0.250 | 5.28×10¹⁶ | 0.0145 | 0.0000 | 0.0000 | 0.0001 | 0.0000 | 0.0001 |
| −0.230 | 1.15×10¹⁷ | 0.0314 | 0.0001 | 0.0000 | 0.0001 | −0.0001 | 0.0002 |
| −0.210 | 2.48×10¹⁷ | 0.0681 | 0.0002 | 0.0000 | 0.0003 | −0.0001 | 0.0004 |
| −0.190 | 5.38×10¹⁷ | 0.1475 | 0.0003 | −0.0001 | 0.0006 | −0.0003 | 0.0010 |
| −0.170 | 1.17×10¹⁸ | 0.3195 | 0.0007 | −0.0002 | 0.0013 | −0.0006 | 0.0021 |
| −0.150 | 2.52×10¹⁸ | 0.6917 | 0.0016 | −0.0005 | 0.0028 | −0.0013 | 0.0045 |
| −0.130 | 5.46×10¹⁸ | 1.4949 | 0.0034 | −0.0010 | 0.0059 | −0.0028 | 0.0097 |
| −0.110 | 1.18×10¹⁹ | 3.2198 | 0.0072 | −0.0022 | 0.0127 | −0.0060 | 0.0209 |
| −0.090 | 2.53×10¹⁹ | 6.8845 | 0.0154 | −0.0047 | 0.0270 | −0.0127 | 0.0442 |
| −0.070 | 5.38×10¹⁹ | 14.4946 | 0.0322 | −0.0097 | 0.0561 | −0.0263 | 0.0914 |

Between those rows, the 1.0×10¹⁷ electrons per cm³ of a net doping of 10¹⁷ have this σ/τ, in the same unit:

```
    0.027417     0.000062    -0.000019
    0.000062     0.000109    -0.000051
   -0.000019    -0.000051     0.000179
```

Dividing by ne²/mₑ = 0.2818, also in that unit, gives 1/m in 1/mₑ:

```
    0.09730     0.00022    -0.00007
    0.00022     0.00039    -0.00018
   -0.00007    -0.00018     0.00064
```

Its principal masses are 10 along [1 0 0], over 30 along [0 −1 1] and over 30 along [−1 2 1]. The conductivity mass of grains side by side is their harmonic mean, 30.5 mₑ, which says only that the band is flat and its carriers are localised. The Fermi level lies 0.234 eV from the edge, inside the gap, where one parabolic band of free electrons would hold 3.00×10¹⁵ per cm³. The density-of-states mass is therefore (1.00×10¹⁷/3.00×10¹⁵)^(2/3) = 10.4 mₑ.

With four different tenths of the k-points left out of the fit, though never the two at the edges, the conductivity mass is 30.52, 30.52, 30.52 and 30.51. Its largest change, 0.012 mₑ, is taken as the error from the sampling. BoltzTraP2's four fits and sums, for both carriers, took 7 s on 4 CPUs (Intel Xeon).

Hotter carriers reach further from the edge, where a band is no longer a parabola and other valleys begin:

| Carriers | T (K) | Lightest | Middle | Heaviest | Conductivity mass | Density-of-states mass |
| --- | --- | --- | --- | --- | --- | --- |
| holes | 300 | over 30 | over 30 | over 30 | over 30 | 15.7 |
| holes | 600 | over 30 | over 30 | over 30 | over 30 | 9.04 |
| holes | 900 | over 30 | over 30 | over 30 | over 30 | 6.36 |
| electrons | 300 | 10.3 | over 30 | over 30 | over 30 | 10.4 |
| electrons | 600 | 18.4 | over 30 | over 30 | over 30 | 7.10 |
| electrons | 900 | 27.4 | over 30 | over 30 | over 30 | 5.61 |

### The undoped crystal

A band holds carriers as N = 2(m kT/2πħ²)^(3/2) levels at its edge would, with m the density-of-states mass above. Heat then excites nᵢ = √(N_c N_v) exp(−E_g/2kT) of each kind. The gap is 2.739 + 2.463 = 5.202 eV, with the correction from the dielectric-dependent hybrid of r²SCAN, and is kept at its value for atoms at rest. Hybrids differ in how much exact exchange they mix in, and so in the gap. In the calculation of this polymorph's optics, HSE06 widens it by 3.513 − 2.733 = 0.780 eV. That would multiply nᵢ at 300 K by exp((2.463 − 0.780) eV/2kT), which is about 1.4×10¹⁴, and shows how uncertain nᵢ is.

| T (K) | N_c (per cm³) | N_v (per cm³) | E_g/2kT | nᵢ (per cm³) | Fermi level above the valence top (eV) |
| --- | --- | --- | --- | --- | --- |
| 300 | 8.37×10²⁰ | 1.55×10²¹ | 100.61 | 2.30×10⁻²³ | 2.609 |
| 600 | 1.34×10²¹ | 1.93×10²¹ | 50.31 | 0.229 | 2.610 |
| 900 | 1.73×10²¹ | 2.09×10²¹ | 33.54 | 5.18×10⁶ | 2.608 |

### Limits

A mass's error bar is its largest change when a tenth of the k-points is left out of the fit. That covers the sampling alone, and not the functional or the model. Spin–orbit coupling is left out of S12, though heavy elements make up much of a band edge in the run that relaxed the cell, so that side's mass is uncertain. No Boltzmann mobility is given for holes. The holes' conductivity mass is over 3 electron masses, so they would go only about an atomic spacing between collisions, and band transport doesn't describe them. No Boltzmann mobility is given for electrons. The electrons' conductivity mass is over 3 electron masses, so they would go only about an atomic spacing between collisions, and band transport doesn't describe them. Whether the crystal can be doped is a question for its defects.

## Thermoelectric transport in Be6Si2SeCl24 (S12)

The bands are VASP's, in r²SCAN, with a Hubbard U where the polymorph has one.

The values are those of state S12, which stands for the polymorph. The bands, and any rates of scattering, are those of the calculation of the carriers.

### From the bands alone

The Seebeck coefficient S is the mean entropy that a carrier takes with it, over its charge. It depends on how the time between collisions changes with energy, and not on its size, so with few carriers, all of one kind, the bands nearly settle it. Rigid bands are filled to each doping. Two simple models show how much it hangs on the scattering: one time for all carriers, and a rate in proportion to the density of states, as sound waves give. σ/τ is the conductivity for each second of that one time. A mean S is tr(σS)/tr σ, in which each direction counts by its conductivity, so off-diagonal terms can put it outside the three entries shown. The second model's rate can turn the sign of S, which is that model's doing and no prediction. Where heat excites about as many carriers as the doping gives, electrons and holes cancel in S, which then hangs on the gap and on the ratio of their times.

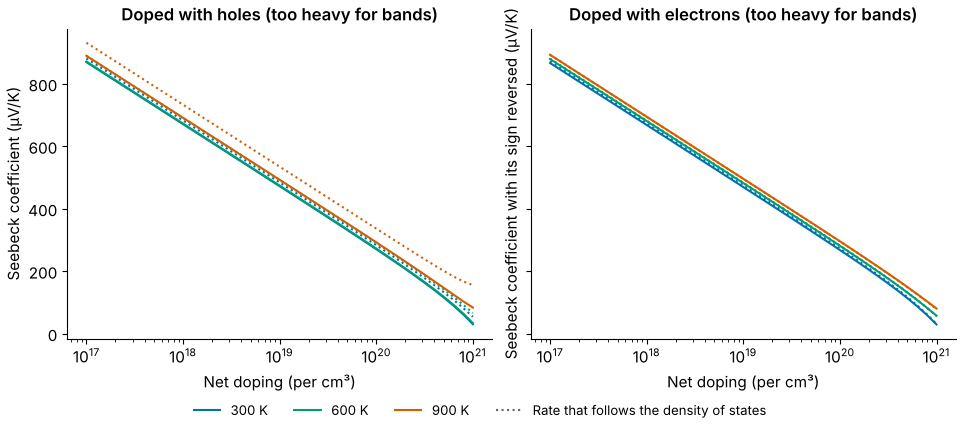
The Seebeck coefficient of Be6Si2SeCl24 (S12) from its bands alone, for grains side by side. Solid lines give every carrier the same time between collisions, and dotted ones a rate of scattering in proportion to the density of states. Where the carriers are too heavy for bands, the values are only formal.

With holes, which are too heavy for band transport, so that these are formal values, BoltzTraP2's sums give the following, with S in μV/K:

| T (K) | Net doping per cm³ | Fermi level into the band (eV) | S xx | S yy | S zz | Mean S | Mean S in the second model | σ/τ (S/(m s)) |
| --- | --- | --- | --- | --- | --- | --- | --- | --- |
| 300 | 10¹⁷ | −0.250 | +865 | +882 | +870 | +869 | +881 | 2.27×10¹³ |
| 300 | 3×10¹⁷ | −0.221 | +771 | +788 | +775 | +775 | +786 | 6.82×10¹³ |
| 300 | 10¹⁸ | −0.190 | +667 | +684 | +671 | +671 | +683 | 2.27×10¹⁴ |
| 300 | 3×10¹⁸ | −0.162 | +572 | +589 | +576 | +576 | +588 | 6.81×10¹⁴ |
| 300 | 10¹⁹ | −0.130 | +468 | +485 | +472 | +472 | +484 | 2.26×10¹⁵ |
| 300 | 3×10¹⁹ | −0.102 | +373 | +390 | +377 | +377 | +389 | 6.73×10¹⁵ |
| 300 | 10²⁰ | −0.070 | +267 | +284 | +271 | +270 | +283 | 2.18×10¹⁶ |
| 300 | 3×10²⁰ | −0.039 | +164 | +181 | +168 | +168 | +183 | 5.97×10¹⁶ |
| 300 | 10²¹ | +0.003 | +27 | +43 | +30 | +30 | +54 | 1.33×10¹⁷ |
| 600 | 10¹⁷ | −0.510 | +874 | +885 | +871 | +871 | +889 | 1.14×10¹³ |
| 600 | 3×10¹⁷ | −0.453 | +779 | +790 | +776 | +776 | +794 | 3.43×10¹³ |
| 600 | 10¹⁸ | −0.391 | +676 | +686 | +672 | +673 | +691 | 1.14×10¹⁴ |
| 600 | 3×10¹⁸ | −0.334 | +581 | +591 | +577 | +578 | +596 | 3.43×10¹⁴ |
| 600 | 10¹⁹ | −0.272 | +477 | +487 | +473 | +474 | +492 | 1.14×10¹⁵ |
| 600 | 3×10¹⁹ | −0.215 | +382 | +392 | +378 | +378 | +397 | 3.39×10¹⁵ |
| 600 | 10²⁰ | −0.151 | +276 | +286 | +272 | +272 | +291 | 1.10×10¹⁶ |
| 600 | 3×10²⁰ | −0.089 | +175 | +186 | +169 | +170 | +191 | 3.01×10¹⁶ |
| 600 | 10²¹ | −0.006 | +46 | +59 | +32 | +34 | +66 | 6.74×10¹⁶ |
| 900 | 10¹⁷ | −0.772 | +959 | +1003 | +883 | +890 | +931 | 7.84×10¹² |
| 900 | 3×10¹⁷ | −0.686 | +864 | +908 | +788 | +795 | +837 | 2.35×10¹³ |
| 900 | 10¹⁸ | −0.593 | +761 | +804 | +684 | +691 | +733 | 7.84×10¹³ |
| 900 | 3×10¹⁸ | −0.508 | +666 | +710 | +590 | +596 | +638 | 2.35×10¹⁴ |
| 900 | 10¹⁹ | −0.414 | +562 | +606 | +486 | +493 | +535 | 7.81×10¹⁴ |
| 900 | 3×10¹⁹ | −0.328 | +468 | +512 | +390 | +397 | +440 | 2.33×10¹⁵ |
| 900 | 10²⁰ | −0.233 | +367 | +412 | +285 | +292 | +336 | 7.54×10¹⁵ |
| 900 | 3×10²⁰ | −0.140 | +280 | +328 | +185 | +194 | +243 | 2.08×10¹⁶ |
| 900 | 10²¹ | −0.017 | +229 | +290 | +60 | +83 | +155 | 4.90×10¹⁶ |

With four different tenths of the k-points left out of the fit, the mean S at 300 K and 10¹⁹ holes per cm³ is +472.0, +472.1, +472.1 and +472.2.

With electrons, which are too heavy for band transport, so that these are formal values, BoltzTraP2's sums give the following, with S in μV/K:

| T (K) | Net doping per cm³ | Fermi level into the band (eV) | S xx | S yy | S zz | Mean S | Mean S in the second model | σ/τ (S/(m s)) |
| --- | --- | --- | --- | --- | --- | --- | --- | --- |
| 300 | 10¹⁷ | −0.234 | −867 | −828 | −820 | −866 | −872 | 9.24×10¹³ |
| 300 | 3×10¹⁷ | −0.205 | −772 | −733 | −725 | −772 | −777 | 2.77×10¹⁴ |
| 300 | 10¹⁸ | −0.174 | −668 | −630 | −621 | −668 | −673 | 9.23×10¹⁴ |
| 300 | 3×10¹⁸ | −0.146 | −574 | −535 | −527 | −573 | −578 | 2.77×10¹⁵ |
| 300 | 10¹⁹ | −0.114 | −470 | −431 | −423 | −469 | −474 | 9.21×10¹⁵ |
| 300 | 3×10¹⁹ | −0.086 | −374 | −336 | −327 | −374 | −379 | 2.74×10¹⁶ |
| 300 | 10²⁰ | −0.053 | −268 | −230 | −222 | −268 | −273 | 8.93×10¹⁶ |
| 300 | 3×10²⁰ | −0.021 | −166 | −130 | −121 | −166 | −170 | 2.49×10¹⁷ |
| 300 | 10²¹ | +0.027 | −30 | −10 | −2 | −29 | −31 | 5.70×10¹⁷ |
| 600 | 10¹⁷ | −0.491 | −879 | −862 | −860 | −879 | −880 | 5.15×10¹³ |
| 600 | 3×10¹⁷ | −0.435 | −785 | −767 | −765 | −784 | −786 | 1.54×10¹⁴ |
| 600 | 10¹⁸ | −0.372 | −681 | −663 | −661 | −681 | −682 | 5.15×10¹⁴ |
| 600 | 3×10¹⁸ | −0.316 | −586 | −568 | −566 | −586 | −587 | 1.54×10¹⁵ |
| 600 | 10¹⁹ | −0.253 | −482 | −465 | −462 | −482 | −483 | 5.13×10¹⁵ |
| 600 | 3×10¹⁹ | −0.196 | −387 | −369 | −367 | −387 | −388 | 1.53×10¹⁶ |
| 600 | 10²⁰ | −0.132 | −281 | −264 | −262 | −281 | −282 | 4.96×10¹⁶ |
| 600 | 3×10²⁰ | −0.070 | −181 | −165 | −164 | −181 | −182 | 1.37×10¹⁷ |
| 600 | 10²¹ | +0.013 | −58 | −45 | −50 | −57 | −57 | 3.24×10¹⁷ |
| 900 | 10¹⁷ | −0.757 | −893 | −881 | −882 | −893 | −893 | 3.46×10¹³ |
| 900 | 3×10¹⁷ | −0.672 | −798 | −786 | −787 | −798 | −798 | 1.04×10¹⁴ |
| 900 | 10¹⁸ | −0.578 | −694 | −682 | −683 | −694 | −694 | 3.46×10¹⁴ |
| 900 | 3×10¹⁸ | −0.493 | −600 | −588 | −589 | −600 | −600 | 1.04×10¹⁵ |
| 900 | 10¹⁹ | −0.400 | −496 | −484 | −485 | −496 | −496 | 3.45×10¹⁵ |
| 900 | 3×10¹⁹ | −0.314 | −401 | −389 | −390 | −401 | −401 | 1.03×10¹⁶ |
| 900 | 10²⁰ | −0.218 | −296 | −284 | −285 | −296 | −295 | 3.34×10¹⁶ |
| 900 | 3×10²⁰ | −0.127 | −197 | −185 | −188 | −197 | −197 | 9.31×10¹⁶ |
| 900 | 10²¹ | −0.010 | −80 | −69 | −74 | −80 | −79 | 2.33×10¹⁷ |

With four different tenths of the k-points left out of the fit, the mean S at 300 K and 10¹⁹ electrons per cm³ is −469.3, −469.3, −469.3 and −469.3.

### Limits

The error bar on a Seebeck coefficient from the bands alone is its largest change when a tenth of the k-points is left out of the fit. That covers the sampling alone, and not the functional or the model. Spin–orbit coupling is left out of S12, though heavy elements make up much of a band edge in the run that relaxed the cell, so that side's mass is uncertain. No power factor is given for holes. The holes' conductivity mass is over 3 electron masses, so they would go only about an atomic spacing between collisions, and band transport doesn't describe them. No power factor is given for electrons. The electrons' conductivity mass is over 3 electron masses, so they would go only about an atomic spacing between collisions, and band transport doesn't describe them. The holes are so heavy that they may hop, and the Seebeck coefficient of a band then doesn't apply. The electrons are so heavy that they may hop, and the Seebeck coefficient of a band then doesn't apply. The bands are taken as rigid, and as they are at 0 K. Whether the crystal can be doped so far, or survives these temperatures, isn't decided here.
